# Simulated properties of Sr3V5F26, polymorph S1

The nominal charges in Sr3V5F26 are Sr +2, V +4 and F -1. A structure search gave the polymorphs and their orderings their names. “The learned potential” is the interatomic potential of that search. Our DFT code, like VASP, is a plane-wave DFT code. r²SCAN+EpsX is a hybrid whose share of exact exchange is set by the crystal's calculated ε∞. These logs supplement a report on the compound, whose other calculations supply the inputs that aren't derived here.

S1, an ordered state, as relaxed in r²SCAN+rVV10 with no U, in fractional coordinates:
Cm; a 10.060, b 19.520, c 5.164, α 90.0, β 90.6, γ 90.0
Sr 2a 0.339 0.000 0.066
Sr 4b 0.060 0.837 0.158
V 4b 0.963 0.637 0.462
V 2a 0.063 0.000 0.661
V 4b 0.269 0.719 0.674
F 4b 0.711 0.752 0.982
F 4b 0.382 0.659 0.842
F 4b 0.528 0.932 0.271
F 4b 0.142 0.933 0.893
F 4b 0.902 0.712 0.692
F 4b 0.923 0.583 0.730
F 4b 0.802 0.622 0.294
F 4b 0.653 0.717 0.540
F 4b 0.339 0.692 0.376
F 4b 0.502 0.798 0.242
F 4b 0.635 0.849 0.638
F 2a 0.923 0.000 0.849
F 4b 0.511 0.567 0.434
F 2a 0.228 0.000 0.506
Sr has 8 or 9 F at 2.41–2.72 Å; V has 6 F at 1.72–1.98 Å.
By those neighbours, the Sr polyhedra share edges with one another and form isolated groups; the V polyhedra share corners with one another and form isolated groups and chains. All the bonds between cations and anions together form a three-dimensional network.

A calculation below may use another cell or other axes, or relax the structure again.

## Magnetism of Sr3V5F26, polymorph S1

These runs look for the magnetic ground state. They fix a Hubbard U, try several fillings of the open shells, and go on to compare spin orders where there are any to compare.

Starting structure, polymorph S1, as r²SCAN+rVV10 relaxed it
atoms  volume (Å³ an atom)
34     14.910

Our DFT code, linear response in r²SCAN+U, polymorph S1, in a first state, with U in = V 4.0 eV, cell repeated 2×1×1
Crystal: 68 atoms, lattice volume = 1013.893 Å³
V (atom 26 and its equivalents): n₀ = 2.8218, χ₀ = -0.3051 eV⁻¹, χ = -0.1193 eV⁻¹, U = 5.101 eV
V (atom 27 and its equivalents): n₀ = 2.8218, χ₀ = -0.3051 eV⁻¹, χ = -0.1193 eV⁻¹, U = 5.101 eV
V (atom 28 and its equivalents): n₀ = 2.8205, χ₀ = -0.3003 eV⁻¹, χ = -0.1197 eV⁻¹, U = 5.024 eV
V (atom 29 and its equivalents): n₀ = 2.8081, χ₀ = -0.3006 eV⁻¹, χ = -0.1199 eV⁻¹, U = 5.012 eV
V (atom 30 and its equivalents): n₀ = 2.8081, χ₀ = -0.3006 eV⁻¹, χ = -0.1199 eV⁻¹, U = 5.012 eV

Our DFT code, linear response in r²SCAN+U, polymorph S1, in the lowest state of the search below, with U in = V 5.05 eV, cell repeated 2×1×1
Crystal: 68 atoms, lattice volume = 1013.893 Å³
V (atom 26 and its equivalents): n₀ = 2.7841, χ₀ = -0.2963 eV⁻¹, χ = -0.1181 eV⁻¹, U = 5.094 eV
V (atom 28 and its equivalents): n₀ = 2.7828, χ₀ = -0.2919 eV⁻¹, χ = -0.1184 eV⁻¹, U = 5.023 eV
V (atom 29 and its equivalents): n₀ = 2.7699, χ₀ = -0.2914 eV⁻¹, χ = -0.1185 eV⁻¹, U = 5.007 eV

U by element, polymorph S1. The U used comes from the state before the last search, as the mean over that element's sites, and the last column is how far it moves when recalculated in that search's lowest state
element  U used (eV)  from             change (eV)
V        5.05         linear response  -0.01

Occupation-matrix control in r²SCAN+U, polymorph S1, V with 1 electrons: 5 of 5 starts converged (the shell has 5 high-spin fillings), and the lowest 5 are listed
start            above lowest (eV an ion)  gap (eV)  moments (μB)
↑ xy, ↓ none     0.0000                    3.16      V |m| 0.77 to 0.79
↑ yz, ↓ none     0.0000                    3.16      V |m| 0.77 to 0.79
↑ x2-y2, ↓ none  0.0000                    3.16      V |m| 0.77 to 0.79
↑ z2, ↓ none     0.0000                    3.16      V |m| 0.77 to 0.79
↑ xz, ↓ none     0.4672                    2.25      V |m| 0.75 to 0.78

Our DFT code, U-ramping in r²SCAN+U, polymorph S1 (some columns)
ramp step   1: up U = 0.0000 eV  F+E_penalty+E_count = -46346.23152089 eV  (n_scf = 31, accepted)
ramp step   2: up U = 0.2500 eV  F+E_penalty+E_count = -46345.27315318 eV  (n_scf = 14, accepted)
ramp step   3: up U = 0.5000 eV  F+E_penalty+E_count = -46344.31955307 eV  (n_scf = 14, accepted)
ramp step   4: up U = 1.0000 eV  F+E_penalty+E_count = -46342.42541480 eV  (n_scf = 17, accepted)
ramp step   5: up U = 1.5000 eV  F+E_penalty+E_count = -46340.54762156 eV  (n_scf = 18, accepted)
ramp step   6: up U = 2.2500 eV  F+E_penalty+E_count = -46337.76034652 eV  (n_scf = 20, accepted)
ramp step   7: up U = 3.0000 eV  F+E_penalty+E_count = -46335.00787451 eV  (n_scf = 21, accepted)
ramp step   8: up U = 3.7500 eV  F+E_penalty+E_count = -46332.29029430 eV  (n_scf = 21, accepted)
ramp step   9: up U = 4.5000 eV  F+E_penalty+E_count = -46329.60802869 eV  (n_scf = 22, accepted)
ramp step  10: up U = 5.0500 eV  F+E_penalty+E_count = -46327.66381668 eV  (n_scf = 21, accepted)

The routes to the ground state at that U, polymorph S1. Each is named for its start, which the run is free to leave. The fillings tried have the nominal charge's count of electrons, or one within an electron of it. Where none of them beat the state that the search began with, an element's lowest filling is that state's
route                          E (eV)        gap (eV)  moments (μB)
lowest of all                  -46327.66382  3.156     V +0.78,+0.78,+0.77,+0.79,+0.79
each element's lowest filling  -46327.66381  3.155     V +0.78,+0.78,+0.77,+0.79,+0.79
Our code's search              -46327.66382  3.156     V +0.78,+0.78,+0.77,+0.79,+0.79
U-ramping                      -46327.66382  3.156     V +0.78,+0.78,+0.77,+0.79,+0.79

The state that goes on, after relaxation of the cell and atoms in r²SCAN+U+D4, polymorph S1
state      atoms  volume (Å³ an atom)  space group  E (eV)       gap (eV)  moments (μB)
filling 1  34     15.255               Cm           -46329.0672  3.155     V +0.79,+0.79,+0.78,+0.80,+0.80

The primitive cell to which the supercells and wavevectors below refer, and its spins, polymorph S1
a =   0.0561   0.0002  -5.2129  (Å; length 5.213)
b = -10.0802   0.0010  -0.0048  (Å; length 10.080)
c =  -5.0410   9.8711  -0.0028  (Å; length 11.084)
element  fractional position   moment (μB)
V        0.4622 0.3273 0.2728  +0.79
V        0.4621 0.5998 0.7277  +0.79
V        0.6629 0.0628 0.0004  +0.78
V        0.6739 0.5484 0.4398  +0.80
V        0.6740 0.9880 0.5607  +0.80

Collinear spin orders in r²SCAN+U, polymorph S1: the lowest 14 of 32, each against parallel spins in its own supercell (rows of the matrix on the primitive cell)
supercell    spins       above parallel (meV a primitive cell)  gap (eV)
100/010/002  uuuuuddudd  -0.002                                 3.15
100/010/002  uuuuuuuduu  0.020                                  3.15
100/010/001  uuduu       0.041                                  3.15
101/010/002  uuuuuuuduu  0.060                                  3.15
101/010/002  uuuuuddudd  0.113                                  3.16
101/010/002  uuuuuddddd  0.153                                  3.17
200/010/001  uuuuuddddd  0.167                                  3.16
200/010/001  uuduuddudd  0.227                                  3.16
100/011/002  uddudduudu  0.815                                  3.16
100/011/002  uduudduddu  0.829                                  3.16
100/010/001  uduud       1.601                                  3.17
101/010/002  uduudduddu  1.678                                  3.17
101/010/002  uddudduudu  1.702                                  3.17
101/011/002  ududdduduu  1.710                                  3.17

The order that is called the lowest from here on, polymorph S1
uuuuu in 100/010/001
It lies 0.002 meV a primitive cell above uuuuuddudd in 100/010/002, and is taken because a near-tie goes to the earlier supercell in a fixed list, and to parallel spins.

Our DFT code, HSE06, polymorph S1, the lowest order, run in supercell 100/010/002
Crystal: 68 atoms, lattice volume = 1037.346 Å³
Magnetization: 10.0000 μB (282.0000 up, 272.0000 down)
Absolute magnetization: 11.4670 μB (∫|ρ↑−ρ↓|, with the PAW one-centre terms)
E sigma→0 (E₀):  -92493.614878 eV

Our DFT code, HSE06, polymorph S1, a rival (uuuuuddudd in 100/010/002), run in supercell 100/010/002
Crystal: 68 atoms, lattice volume = 1037.346 Å³
Magnetization: 2.0000 μB (278.0000 up, 276.0000 down)
Absolute magnetization: 11.4645 μB (∫|ρ↑−ρ↓|, with the PAW one-centre terms)
E sigma→0 (E₀):  -92493.614932 eV

That rival above the lowest order, polymorph S1. It is the closest among the orders that fit one supercell with the lowest, kept their moments before the hybrid and differ from it in the fitted pairs' alignments. The hybrid's difference is rounded to a hundredth of a meV
functional  meV a primitive cell
r²SCAN+U    -0.002
HSE06       -0.030

Classical Monte Carlo on the fitted couplings, without anisotropy, polymorph S1. Those that aren't determined keep the damped fit's own values. The order parameter m is the root of the spins' share in their strongest wavevector, and the other columns are the largest cell's. χ is from the net moment's mean square with nothing subtracted, so in a cell with a net moment it grows with the cell
T (K)  m, 480 spins  m, 1800 spins  m, 4480 spins  C (k_B a spin)  χ (μB/T a spin)  net moment / saturation  wavevector
0.285  0.663         0.748          0.752          0.76            8.34             0.056                    0 0 0.5
0.379  0.723         0.702          0.717          0.79            4.65             0.051                    0 0 0.5
0.503  0.633         0.651          0.624          0.87            3.59             0.050                    0 0 0.5
0.667  0.575         0.560          0.548          0.95            3.2              0.054                    0 0 0.5
0.886  0.510         0.467          0.502          1.04            5.05             0.077                    0 0 0.5
1.18   0.428         0.324          0.253          0.99            5.29             0.096                    0 0 0.5
1.56   0.327         0.208          0.140          0.78            1.65             0.059                    0 0 0.375
2      0.258         0.151          0.104          0.88            0.555            0.039                    0.071 0 0.5

Peaks in that Monte Carlo, polymorph S1
spins  peak of m's variance (K)  maximum of smoothed C (K)  its height (k_B a spin)
480    0.53                      0.122                      1.19
1800   0.9                       0.106                      1.16
4480   0.95                      1.02                       1.17
peak of m's variance for 8 sets of couplings drawn from the fit's errors, each cooled through half as many temperatures, 480 spins (K): 1.19, 1.16, 1.23, 1.24, 1.99, 1.49, 1.26, 0.59
their standard deviation (K): 0.39
m at the lowest temperature (0.092 K), from the smallest cell to the largest: 0.725, 0.740, 0.554
the largest cell's strongest wavevector at the 33 temperatures below the peak: 0 0 0.5 at 28; 0 0 0.125 at 3; 0 0 0.375 at 2
its highest m there: 0.787

The lowest order after its own relaxation in r²SCAN+U+D4, polymorph S1
state         atoms  volume (Å³ an atom)  space group  E (eV)        gap (eV)  moments (μB)
lowest order  34     15.255               Cm           -46329.06721  3.155     V +0.79,+0.79,+0.78,+0.80,+0.80



Our DFT code, the lowest of the runs with spin–orbit coupling, polymorph S1. Fully relativistic potentials give this energy a zero of its own.
r²SCAN+U gives a shell that isn't half full too little orbital moment, in an f shell by several times, so its orbital and total moments here are unreliable
Magnetization: |M| = 4.9979 μB,  M = (+4.3433, -0.0120, +2.4728) μB
E sigma→0 (E₀):  -46309.164063 eV
--- Hubbard shell moments (per corrected site; Tr N in electrons; μ in μ_B) ---
  shell 0 (V): Tr N=2.7748  μ_S=(+0.8930, -0.0024, +0.5084)  μ_L=(-0.0186, +0.0013, -0.0125)  μ=(+0.8744, -0.0011, +0.4959)
  shell 1 (V): Tr N=2.7748  μ_S=(+0.8930, -0.0025, +0.5084)  μ_L=(-0.0186, -0.0012, -0.0125)  μ=(+0.8744, -0.0037, +0.4959)
  shell 2 (V): Tr N=2.7726  μ_S=(+0.8850, -0.0024, +0.5041)  μ_L=(-0.0140, +0.0001, -0.0115)  μ=(+0.8711, -0.0024, +0.4926)
  shell 3 (V): Tr N=2.7590  μ_S=(+0.8819, -0.0024, +0.5021)  μ_L=(-0.0220, +0.0003, -0.0045)  μ=(+0.8599, -0.0021, +0.4976)
  shell 4 (V): Tr N=2.7590  μ_S=(+0.8819, -0.0025, +0.5021)  μ_L=(-0.0220, -0.0002, -0.0045)  μ=(+0.8599, -0.0027, +0.4976)

Our DFT code, high-frequency dielectric tensor by linear response in HSE06, polymorph S1, and the hybrid's share of exact exchange
  2.190   -0.000   -0.009
 -0.000    2.197   -0.000
 -0.009   -0.000    2.234
3 / trace = 3 / 6.622 = 0.453

On the structure relaxed in r2SCAN+EpsX+D4, polymorph S1 (34 atoms, Cm, 14.774 Å³ an atom). The gaps are between the points of a coarse k-mesh, and so are upper limits
method and order              E (eV)        gap (eV)  net moment (μB)  moments (μB)
r2SCAN+EpsX+D4, lowest order  -46313.83534  7.52      5.0              V +0.76,+0.76,+0.75,+0.77,+0.77
HSE06+D4, lowest order        -46249.53772  3.055     5.0              V +0.74,+0.74,+0.73,+0.75,+0.75

The lowest order's own cell after that relaxation, and its moments over 0.3 μB, polymorph S1
a =   0.0517  -0.0001  -5.1677  (Å; length 5.168)
b =  -9.9479   0.0004  -0.0118  (Å; length 9.948)
c =  -4.9744   9.7717  -0.0058  (Å; length 10.965)
element  fractional position   moment (μB)
V        0.4628 0.3276 0.2728  +0.76
V        0.4627 0.6001 0.7277  +0.76
V        0.6637 0.0640 0.0003  +0.75
V        0.6731 0.5470 0.4407  +0.77
V        0.6731 0.9874 0.5599  +0.77

### Limits

An order is the lowest only among the collinear ones that were tried, and on the one state of the open shells that they started from. Any temperature is for classical spins with fitted couplings. For an open f shell that isn't half filled, those leave out the shell's large anisotropy, and the temperature is no prediction.

## Thermal expansion and heat capacity of polymorph S1

The phonons here are calculated in the learned interatomic potential that was used for the structure search.

A harmonic crystal doesn't expand. A real one does because its frequencies change with strain, so that straining it can lower the phonons' free energy at the cost of some elastic energy. Two routes are taken. The first expands to first order about the static structure, which gives every direction. The second finds the least of the free energy over several volumes, which also gives the bulk modulus against temperature, but it keeps the static shape of the cell at each volume. Neither includes the change of frequency that the phonons' own amplitudes bring.

### Polymorph S1

The structure (Cm, 34 atoms) was taken from DFT and relaxed again in the learned potential, since phonons need a structure at rest in the forces that are used. Its volume went from 14.910 to 14.991 Å³ per atom, a change of 0.5%, and the furthest that an atom moved within the cell was 0.082 Å. The conventional cell is then a = 9.993, b = 19.676 and c = 5.185 Å, with α = 90.0°, β = 90.7° and γ = 90.0°.

The force constants come from moving each of the 34 atoms of the primitive cell by ±0.02 Å along three axes, in a supercell of 340 atoms whose shortest repeat is 18.7 Å. On a mesh of 12×6×6 wave vectors, which avoids Γ, the frequencies reach 23.70 THz and average 9.13 THz. The lowest is 0.20 THz, so none is imaginary.

The mesh's modes are spread as follows, per atom of the crystal. Each mode is divided among the elements by their shares of its kinetic energy.

| Frequency (THz) | All | F | V | Sr |
| --- | --- | --- | --- | --- |
| 0.00 to 0.79 | 0.0112 | 0.0058 | 0.0028 | 0.0026 |
| 0.79 to 1.58 | 0.0946 | 0.0531 | 0.0193 | 0.0223 |
| 1.58 to 2.37 | 0.1705 | 0.1097 | 0.0277 | 0.0330 |
| 2.37 to 3.16 | 0.1806 | 0.1238 | 0.0210 | 0.0357 |
| 3.16 to 3.95 | 0.2218 | 0.1464 | 0.0208 | 0.0547 |
| 3.95 to 4.74 | 0.2337 | 0.1620 | 0.0173 | 0.0544 |
| 4.74 to 5.53 | 0.1698 | 0.1338 | 0.0142 | 0.0218 |
| 5.53 to 6.32 | 0.1714 | 0.1434 | 0.0102 | 0.0178 |
| 6.32 to 7.11 | 0.1481 | 0.1259 | 0.0148 | 0.0074 |
| 7.11 to 7.90 | 0.1277 | 0.1080 | 0.0146 | 0.0052 |
| 7.90 to 8.69 | 0.1390 | 0.1176 | 0.0188 | 0.0026 |
| 8.69 to 9.48 | 0.2254 | 0.1980 | 0.0246 | 0.0028 |
| 9.48 to 10.27 | 0.1388 | 0.1199 | 0.0178 | 0.0011 |
| 10.27 to 11.06 | 0.0874 | 0.0707 | 0.0152 | 0.0015 |
| 11.06 to 11.85 | 0.0565 | 0.0461 | 0.0097 | 0.0007 |
| 11.85 to 12.64 | 0.0588 | 0.0391 | 0.0196 | 0.0001 |
| 12.64 to 13.43 | 0.0075 | 0.0068 | 0.0007 | 0.0000 |
| 13.43 to 14.22 | 0.0513 | 0.0459 | 0.0053 | 0.0002 |
| 14.22 to 15.01 | 0.0182 | 0.0142 | 0.0040 | 0.0000 |
| 15.01 to 15.80 | 0.1347 | 0.1241 | 0.0104 | 0.0002 |
| 15.80 to 16.59 | 0.0290 | 0.0238 | 0.0051 | 0.0001 |
| 16.59 to 17.38 | 0.0711 | 0.0496 | 0.0214 | 0.0001 |
| 17.38 to 18.17 | 0.0515 | 0.0340 | 0.0174 | 0.0001 |
| 18.17 to 18.96 | 0.0840 | 0.0589 | 0.0250 | 0.0001 |
| 18.96 to 19.75 | 0.0478 | 0.0370 | 0.0106 | 0.0001 |
| 19.75 to 20.54 | 0.0984 | 0.0803 | 0.0180 | 0.0002 |
| 20.54 to 21.33 | 0.0820 | 0.0605 | 0.0214 | 0.0001 |
| 21.33 to 22.12 | 0.0210 | 0.0132 | 0.0078 | 0.0000 |
| 22.12 to 22.91 | 0.0323 | 0.0195 | 0.0127 | 0.0001 |
| 22.91 to 23.70 | 0.0359 | 0.0229 | 0.0130 | 0.0000 |

#### Heat capacity and entropy

With x = hν/kT, a mode adds k·x²eˣ/(eˣ − 1)² to the heat capacity, k[x/(eˣ − 1) − ln(1 − e⁻ˣ)] to the entropy, and hν/2 + kT ln(1 − e⁻ˣ) to the free energy. These are averaged over the mesh, and given per atom. The mean square frequency is 120.30 THz², which corresponds to a Debye temperature of (h/k)·√(5⟨ν²⟩/3) = 680 K.

| T (K) | Free energy (meV) | Energy (meV) | Entropy (k) | Cv (k) | Cv (J/(g K)) |
| --- | --- | --- | --- | --- | --- |
| 0 | 56.67 | 56.67 | 0.0000 | 0.0000 | 0.0000 |
| 30 | 56.59 | 56.87 | 0.1082 | 0.2415 | 0.0675 |
| 40 | 56.46 | 57.14 | 0.1985 | 0.3952 | 0.1104 |
| 50 | 56.24 | 57.55 | 0.3035 | 0.5521 | 0.1543 |
| 75 | 55.27 | 59.14 | 0.5987 | 0.9207 | 0.2573 |
| 100 | 53.65 | 61.48 | 0.9078 | 1.2341 | 0.3449 |
| 125 | 51.37 | 64.42 | 1.2120 | 1.4933 | 0.4173 |
| 150 | 48.44 | 67.88 | 1.5039 | 1.7082 | 0.4774 |
| 200 | 40.78 | 75.99 | 2.0432 | 2.0379 | 0.5695 |
| 250 | 30.92 | 85.30 | 2.5244 | 2.2702 | 0.6344 |
| 300 | 19.10 | 95.46 | 2.9537 | 2.4351 | 0.6805 |
| 350 | 5.53 | 106.22 | 3.3385 | 2.5538 | 0.7137 |
| 400 | −9.62 | 117.42 | 3.6855 | 2.6408 | 0.7380 |
| 450 | −26.19 | 128.94 | 4.0004 | 2.7057 | 0.7562 |
| 500 | −44.05 | 140.71 | 4.2882 | 2.7552 | 0.7700 |
| 600 | −83.26 | 164.77 | 4.7971 | 2.8237 | 0.7891 |
| 700 | −126.53 | 189.31 | 5.2359 | 2.8675 | 0.8014 |
| 800 | −173.34 | 214.15 | 5.6208 | 2.8971 | 0.8096 |
| 900 | −223.28 | 239.21 | 5.9633 | 2.9178 | 0.8154 |
| 1000 | −276.02 | 264.42 | 6.2716 | 2.9329 | 0.8197 |

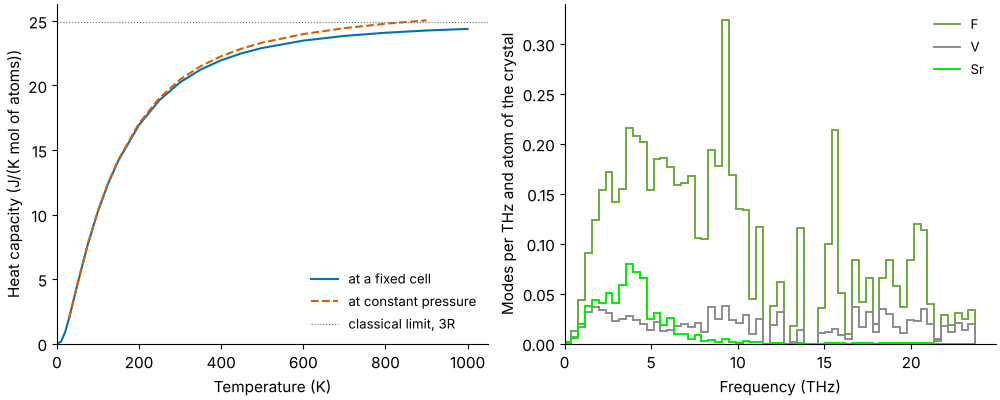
The lattice's heat capacity in S1 (left), and the density of the phonons from which it comes, divided among the elements by their shares of each mode's kinetic energy (right). The curve at constant pressure ends before the strain from warming passes 1.7% in the mean or 3% in one direction.

#### Stiffness

The cell was strained by ±0.6% in each of the six Voigt directions, with shears as engineering strains, and its atoms were relaxed each time. x, y and z are the Cartesian axes in which the conventional cell's unit vectors are a = (−1.000, 0.000, 0.000), b = (0.000, 1.000, 0.000), c = (0.011, 0.000, −1.000). Stresses are in GPa, and positive in tension.

| Strain | xx | yy | zz | yz | xz | xy | Energy (meV/atom) | Largest shift (Å) |
| --- | --- | --- | --- | --- | --- | --- | --- | --- |
| +xx | 0.302 | 0.165 | 0.140 | 0.000 | 0.046 | 0.000 | 0.089 | 0.025 |
| −xx | −0.311 | −0.169 | −0.149 | 0.000 | −0.049 | 0.000 | 0.090 | 0.027 |
| +yy | 0.167 | 0.222 | 0.113 | 0.000 | −0.004 | 0.000 | 0.067 | 0.019 |
| −yy | −0.166 | −0.244 | −0.119 | 0.000 | 0.008 | 0.000 | 0.071 | 0.019 |
| +zz | 0.140 | 0.113 | 0.308 | 0.000 | 0.036 | 0.000 | 0.090 | 0.021 |
| −zz | −0.149 | −0.119 | −0.324 | 0.000 | −0.037 | 0.000 | 0.093 | 0.020 |
| +yz | 0.000 | −0.001 | 0.000 | 0.123 | 0.000 | −0.007 | 0.038 | 0.023 |
| −yz | 0.000 | −0.001 | 0.000 | −0.123 | 0.000 | 0.007 | 0.038 | 0.023 |
| +xz | 0.045 | −0.007 | 0.035 | 0.000 | 0.174 | 0.000 | 0.052 | 0.015 |
| −xz | −0.050 | 0.005 | −0.038 | 0.000 | −0.173 | 0.000 | 0.052 | 0.015 |
| +xy | 0.001 | −0.003 | 0.000 | −0.007 | 0.000 | 0.075 | 0.024 | 0.021 |
| −xy | 0.001 | −0.003 | 0.000 | 0.007 | 0.000 | −0.075 | 0.024 | 0.021 |

Each column of the stiffness is the difference between two such stresses over 0.012. So C₁₁ = (0.302 − (−0.311))/0.012 = 51.1 GPa. Making the matrix symmetric and giving it the relaxed structure's symmetry changes no entry by more than 0.1 GPa.

| C (GPa) | xx | yy | zz | yz | xz | xy |
| --- | --- | --- | --- | --- | --- | --- |
| xx | 51.1 | 27.8 | 24.1 | 0.0 | 7.9 | 0.0 |
| yy | 27.8 | 38.8 | 19.3 | 0.0 | −1.0 | 0.0 |
| zz | 24.1 | 19.3 | 52.6 | 0.0 | 6.1 | 0.0 |
| yz | 0.0 | 0.0 | 0.0 | 20.5 | 0.0 | −1.1 |
| xz | 7.9 | −1.0 | 6.1 | 0.0 | 28.9 | 0.0 |
| xy | 0.0 | 0.0 | 0.0 | −1.1 | 0.0 | 12.5 |

Its least eigenvalue is 12.3 GPa, so it resists every strain. Its inverse is the compliance S, and one over the sum of S's upper left nine entries is the static bulk modulus under even pressure, 30.4 GPa.

#### Grüneisen parameters

The force constants were calculated again in each of the twelve strained cells. A mode with eigenvector e and angular frequency ω then has γᵢ = −⟨e|∂D/∂εᵢ|e⟩/(2ω²) = −∂ln ω/∂εᵢ, where D is the dynamical matrix, and its volume parameter is the mean of γ along x, y and z. The optical modes at Γ are these. Each tensor is given the relaxed structure's symmetry, since a supercell can have less. Modes within 0.005 THz share their mean. No separate long-range electric term is added to the phonons, so the splitting of longitudinal from transverse optical modes is missing at Γ and rough near it.

| Mode | THz | Mostly | γ xx | γ yy | γ zz | γ volume |
| --- | --- | --- | --- | --- | --- | --- |
| 4 | 1.45 | F 81% | −1.98 | 1.25 | −0.93 | −0.55 |
| 5 | 1.50 | F 60% | −1.56 | −1.70 | −0.92 | −1.40 |
| 6 | 1.81 | F 68% | −0.47 | 4.58 | 0.27 | 1.46 |
| 7 | 2.13 | F 75% | 0.27 | 2.46 | −0.56 | 0.72 |
| 8 | 2.15 | F 49% | 0.75 | 0.43 | −0.45 | 0.24 |
| 9 | 2.36 | F 78% | 2.08 | −0.61 | 1.17 | 0.88 |
| 10 | 2.39 | F 68% | 1.81 | 4.61 | 1.47 | 2.63 |
| 11 | 2.42 | F 65% | 2.36 | 0.26 | 1.85 | 1.49 |
| 12 | 2.57 | F 51% | 1.18 | 2.29 | 1.06 | 1.51 |
| 13 | 2.69 | F 56% | 0.71 | 2.30 | 1.15 | 1.39 |
| 14 | 2.84 | F 74% | 2.46 | 2.30 | 1.74 | 2.17 |
| 15 | 2.94 | F 88% | 0.87 | 0.42 | −0.10 | 0.40 |
| 16 | 2.95 | F 62% | 1.72 | 1.48 | 2.74 | 1.98 |
| 17 | 3.31 | F 49% | 1.63 | 2.84 | 1.47 | 1.98 |
| 18 | 3.32 | F 77% | 0.95 | 1.80 | 1.22 | 1.32 |
| 19 | 3.46 | F 77% | 1.99 | 1.62 | 2.97 | 2.19 |
| 20 | 3.61 | F 77% | 0.40 | 1.91 | 0.53 | 0.95 |
| 21 | 3.74 | F 81% | 0.96 | 0.76 | 0.64 | 0.79 |
| 22 | 3.83 | F 49% | 0.66 | 0.72 | −0.14 | 0.42 |
| 23 | 3.92 | F 72% | 0.43 | 0.44 | 0.27 | 0.38 |
| 24 | 3.92 | F 80% | 0.43 | 0.44 | 0.27 | 0.38 |
| 25 | 4.08 | Sr 46% | 1.47 | 1.99 | 1.48 | 1.64 |
| 26 | 4.12 | F 63% | 1.10 | 1.49 | 0.82 | 1.14 |
| 27 | 4.27 | F 72% | 0.73 | 0.36 | 0.28 | 0.46 |
| 28 | 4.47 | F 71% | 1.17 | 1.51 | 1.39 | 1.36 |
| 29 | 4.51 | F 53% | 1.57 | 0.29 | 0.54 | 0.80 |
| 30 | 4.58 | F 81% | 0.72 | 1.28 | 0.76 | 0.92 |
| 31 | 4.62 | F 94% | 0.89 | 0.87 | 0.91 | 0.89 |
| 32 | 4.86 | F 73% | 0.57 | 1.22 | 0.41 | 0.73 |
| 33 | 4.91 | F 82% | 0.89 | 0.10 | 0.76 | 0.59 |
| 34 | 5.14 | F 73% | 0.66 | 0.38 | 1.08 | 0.71 |
| 35 | 5.27 | F 76% | 0.46 | 1.45 | 1.48 | 1.13 |
| 36 | 5.38 | F 91% | 0.27 | 0.44 | 0.47 | 0.39 |
| 37 | 5.41 | F 77% | 1.25 | 0.83 | 1.32 | 1.13 |
| 38 | 5.69 | F 77% | 0.49 | 0.33 | 0.94 | 0.58 |
| 39 | 5.85 | F 81% | 1.02 | 0.87 | 1.34 | 1.08 |
| 40 | 5.89 | F 85% | 0.43 | 0.17 | 0.42 | 0.34 |
| 41 | 5.97 | F 86% | 0.74 | 1.10 | 0.61 | 0.82 |
| 42 | 6.09 | F 74% | 0.69 | 0.40 | 0.40 | 0.49 |
| 43 | 6.15 | F 91% | 1.17 | 0.73 | 0.27 | 0.72 |
| 44 | 6.53 | F 78% | 0.87 | 0.90 | 0.77 | 0.85 |
| 45 | 6.60 | F 85% | 0.42 | 0.75 | 0.34 | 0.50 |
| 46 | 6.92 | F 83% | 0.37 | 0.42 | 0.35 | 0.38 |
| 47 | 7.06 | F 88% | 0.04 | −0.06 | 0.13 | 0.04 |
| 48 | 7.15 | F 84% | 0.95 | 0.84 | 0.77 | 0.85 |
| 49 | 7.29 | F 93% | 0.41 | 0.49 | 0.12 | 0.34 |
| 50 | 7.31 | F 83% | 0.40 | 0.86 | 0.40 | 0.56 |
| 51 | 7.51 | F 81% | 0.69 | 0.63 | 0.54 | 0.62 |
| 52 | 7.55 | F 79% | 0.88 | 0.47 | 0.10 | 0.48 |
| 53 | 8.17 | F 88% | 0.40 | 0.34 | 0.16 | 0.30 |
| 54 | 8.23 | F 85% | 0.16 | 0.28 | 0.44 | 0.29 |
| 55 | 8.33 | F 73% | 0.17 | 0.42 | 0.26 | 0.28 |
| 56 | 8.51 | F 82% | 0.37 | 0.48 | −0.24 | 0.20 |
| 57 | 8.63 | F 86% | 0.24 | 0.57 | 0.28 | 0.36 |
| 58 | 8.74 | F 87% | 0.24 | 0.56 | 0.20 | 0.34 |
| 59 | 9.07 | F 93% | 0.11 | 0.35 | 0.38 | 0.28 |
| 60 | 9.10 | F 87% | 0.25 | 0.34 | 0.31 | 0.30 |
| 61 | 9.20 | F 91% | 0.44 | 0.50 | 0.32 | 0.42 |
| 62 | 9.22 | F 79% | 0.16 | 0.24 | 0.19 | 0.20 |
| 63 | 9.28 | F 94% | 0.22 | 0.65 | 1.16 | 0.68 |
| 64 | 9.38 | F 94% | 0.26 | 0.81 | 1.39 | 0.82 |
| 65 | 9.45 | F 74% | 0.16 | 0.10 | 0.04 | 0.10 |
| 66 | 9.60 | F 95% | 0.10 | 0.15 | 0.00 | 0.08 |
| 67 | 9.78 | F 83% | 0.28 | 0.22 | 0.36 | 0.29 |
| 68 | 9.97 | F 86% | 0.39 | 0.54 | 0.48 | 0.47 |
| 69 | 10.04 | F 86% | 0.30 | 0.46 | 0.60 | 0.45 |
| 70 | 10.27 | F 74% | 0.33 | 0.32 | 0.59 | 0.41 |
| 71 | 10.29 | F 90% | 0.21 | 0.23 | 0.50 | 0.31 |
| 72 | 10.56 | F 80% | 0.43 | 0.55 | 0.85 | 0.61 |
| 73 | 11.01 | F 86% | 0.58 | 0.34 | 0.45 | 0.46 |
| 74 | 11.27 | F 79% | 0.37 | 0.40 | 0.08 | 0.28 |
| 75 | 12.19 | F 68% | 1.13 | 0.52 | 0.44 | 0.70 |
| 76 | 12.35 | F 65% | 1.00 | 0.47 | 0.30 | 0.59 |
| 77 | 13.37 | F 90% | 0.22 | 0.18 | 0.97 | 0.46 |
| 78 | 13.70 | F 91% | 0.19 | 0.12 | 0.15 | 0.16 |
| 79 | 14.82 | F 76% | 0.86 | 0.56 | 0.26 | 0.56 |
| 80 | 15.25 | F 98% | 0.79 | 0.27 | 0.20 | 0.42 |
| 81 | 15.56 | F 94% | 0.75 | 0.29 | 0.35 | 0.46 |
| 82 | 15.61 | F 93% | 0.55 | 0.33 | 0.26 | 0.38 |
| 83 | 15.65 | F 92% | 0.65 | 0.34 | 0.44 | 0.48 |
| 84 | 16.04 | F 81% | 0.68 | 0.55 | 0.71 | 0.64 |
| 85 | 16.78 | F 78% | 0.15 | −0.01 | 0.13 | 0.09 |
| 86 | 16.99 | F 69% | 0.09 | 0.35 | 0.25 | 0.23 |
| 87 | 17.00 | F 70% | 0.11 | 0.36 | 0.28 | 0.25 |
| 88 | 17.53 | F 63% | 0.43 | 0.34 | 0.48 | 0.42 |
| 89 | 17.77 | F 59% | 0.69 | 0.49 | 0.27 | 0.48 |
| 90 | 18.21 | F 70% | 0.41 | 0.72 | 0.35 | 0.49 |
| 91 | 18.50 | F 61% | 0.29 | 0.51 | 0.41 | 0.40 |
| 92 | 18.79 | F 84% | 0.23 | 0.49 | 0.25 | 0.32 |
| 93 | 18.98 | F 79% | 0.28 | 0.73 | 0.32 | 0.44 |
| 94 | 19.89 | F 63% | 0.15 | 0.27 | 0.50 | 0.31 |
| 95 | 20.13 | F 80% | 0.44 | −0.08 | 0.28 | 0.21 |
| 96 | 20.31 | F 76% | 0.32 | 0.20 | 0.44 | 0.32 |
| 97 | 20.38 | F 93% | 0.28 | 0.33 | 0.39 | 0.33 |
| 98 | 20.75 | F 84% | 0.32 | 0.30 | 0.13 | 0.25 |
| 99 | 20.81 | F 83% | 0.36 | 0.00 | 0.19 | 0.18 |
| 100 | 22.21 | F 60% | 0.39 | −0.22 | 0.30 | 0.16 |
| 101 | 22.48 | F 59% | 0.25 | −0.02 | 0.40 | 0.21 |
| 102 | 23.19 | F 66% | 0.02 | 0.07 | 0.25 | 0.12 |

Over the whole mesh, with the branches numbered by frequency at each wave vector:

| Branch | Range (THz) | Mean γ | Its standard deviation | Heat capacity at 300 K (k) | Mostly |
| --- | --- | --- | --- | --- | --- |
| 1 | 0.20 to 1.29 | 0.22 | 1.26 | 0.998 | F 55% |
| 2 | 0.26 to 1.47 | 0.48 | 1.12 | 0.997 | F 56% |
| 3 | 0.50 to 1.69 | 1.03 | 1.05 | 0.996 | F 55% |
| 4 | 1.30 to 1.74 | 0.46 | 0.81 | 0.995 | F 58% |
| 5 | 1.42 to 1.93 | 0.59 | 0.72 | 0.994 | F 59% |
| 6 | 1.58 to 1.98 | 0.66 | 0.56 | 0.993 | F 61% |
| 7 | 1.73 to 2.20 | 0.72 | 0.36 | 0.991 | F 64% |
| 8 | 1.89 to 2.31 | 0.78 | 0.36 | 0.990 | F 67% |
| 9 | 2.03 to 2.46 | 0.94 | 0.29 | 0.989 | F 70% |
| 10 | 2.20 to 2.58 | 1.09 | 0.36 | 0.988 | F 69% |
| 11 | 2.34 to 2.63 | 1.10 | 0.43 | 0.987 | F 73% |
| 12 | 2.48 to 2.78 | 1.35 | 0.40 | 0.986 | F 66% |
| 13 | 2.57 to 2.85 | 1.29 | 0.35 | 0.984 | F 66% |
| 14 | 2.69 to 3.03 | 1.48 | 0.36 | 0.982 | F 68% |
| 15 | 2.91 to 3.12 | 1.61 | 0.32 | 0.981 | F 69% |
| 16 | 3.00 to 3.27 | 1.29 | 0.35 | 0.979 | F 72% |
| 17 | 3.21 to 3.42 | 1.57 | 0.36 | 0.977 | F 60% |
| 18 | 3.27 to 3.55 | 1.26 | 0.38 | 0.976 | F 65% |
| 19 | 3.42 to 3.68 | 1.20 | 0.38 | 0.974 | F 66% |
| 20 | 3.51 to 3.73 | 0.92 | 0.33 | 0.972 | F 69% |
| 21 | 3.60 to 3.82 | 0.89 | 0.27 | 0.971 | F 68% |
| 22 | 3.75 to 3.89 | 0.88 | 0.22 | 0.969 | F 65% |
| 23 | 3.81 to 3.98 | 0.89 | 0.18 | 0.968 | F 65% |
| 24 | 3.90 to 4.11 | 0.67 | 0.22 | 0.966 | F 69% |
| 25 | 4.02 to 4.18 | 0.69 | 0.22 | 0.965 | F 66% |
| 26 | 4.10 to 4.28 | 0.64 | 0.25 | 0.963 | F 70% |
| 27 | 4.15 to 4.38 | 0.83 | 0.31 | 0.962 | F 68% |
| 28 | 4.29 to 4.47 | 0.88 | 0.21 | 0.960 | F 69% |
| 29 | 4.34 to 4.57 | 0.91 | 0.18 | 0.958 | F 67% |
| 30 | 4.50 to 4.67 | 0.97 | 0.15 | 0.957 | F 71% |
| 31 | 4.56 to 4.75 | 0.89 | 0.13 | 0.955 | F 73% |
| 32 | 4.71 to 4.90 | 0.78 | 0.13 | 0.952 | F 78% |
| 33 | 4.78 to 5.04 | 0.68 | 0.13 | 0.950 | F 81% |
| 34 | 5.00 to 5.29 | 0.72 | 0.16 | 0.946 | F 80% |
| 35 | 5.11 to 5.39 | 0.81 | 0.16 | 0.944 | F 77% |
| 36 | 5.22 to 5.47 | 0.78 | 0.21 | 0.941 | F 78% |
| 37 | 5.38 to 5.62 | 0.82 | 0.16 | 0.938 | F 80% |
| 38 | 5.47 to 5.74 | 0.59 | 0.21 | 0.935 | F 83% |
| 39 | 5.71 to 5.94 | 0.62 | 0.15 | 0.931 | F 87% |
| 40 | 5.79 to 5.99 | 0.69 | 0.13 | 0.929 | F 88% |
| 41 | 5.90 to 6.09 | 0.74 | 0.13 | 0.927 | F 83% |
| 42 | 6.06 to 6.33 | 1.24 | 0.31 | 0.922 | F 77% |
| 43 | 6.15 to 6.47 | 1.01 | 0.25 | 0.919 | F 84% |
| 44 | 6.45 to 6.62 | 0.63 | 0.23 | 0.914 | F 85% |
| 45 | 6.54 to 6.72 | 0.53 | 0.18 | 0.911 | F 86% |
| 46 | 6.65 to 6.93 | 0.33 | 0.09 | 0.907 | F 83% |
| 47 | 6.83 to 7.12 | 0.66 | 0.28 | 0.902 | F 85% |
| 48 | 6.88 to 7.19 | 0.45 | 0.29 | 0.900 | F 86% |
| 49 | 7.09 to 7.31 | 0.21 | 0.08 | 0.896 | F 91% |
| 50 | 7.30 to 7.45 | 0.27 | 0.09 | 0.892 | F 90% |
| 51 | 7.48 to 7.60 | 0.58 | 0.07 | 0.887 | F 79% |
| 52 | 7.51 to 7.68 | 0.61 | 0.06 | 0.885 | F 78% |
| 53 | 7.99 to 8.17 | 0.44 | 0.05 | 0.872 | F 92% |
| 54 | 8.12 to 8.45 | 0.39 | 0.06 | 0.865 | F 82% |
| 55 | 8.23 to 8.55 | 0.38 | 0.09 | 0.862 | F 79% |
| 56 | 8.50 to 8.66 | 0.33 | 0.06 | 0.857 | F 85% |
| 57 | 8.53 to 8.74 | 0.30 | 0.06 | 0.854 | F 86% |
| 58 | 8.72 to 8.91 | 0.38 | 0.03 | 0.850 | F 87% |
| 59 | 8.86 to 9.10 | 0.32 | 0.06 | 0.844 | F 87% |
| 60 | 8.93 to 9.18 | 0.39 | 0.07 | 0.841 | F 88% |
| 61 | 9.09 to 9.22 | 0.33 | 0.06 | 0.839 | F 90% |
| 62 | 9.16 to 9.29 | 0.38 | 0.09 | 0.836 | F 90% |
| 63 | 9.26 to 9.35 | 0.45 | 0.16 | 0.834 | F 89% |
| 64 | 9.29 to 9.43 | 0.40 | 0.15 | 0.833 | F 87% |
| 65 | 9.38 to 9.56 | 0.17 | 0.03 | 0.828 | F 83% |
| 66 | 9.55 to 9.72 | 0.17 | 0.06 | 0.824 | F 89% |
| 67 | 9.72 to 9.85 | 0.23 | 0.03 | 0.819 | F 86% |
| 68 | 9.96 to 10.03 | 0.36 | 0.06 | 0.812 | F 87% |
| 69 | 10.00 to 10.05 | 0.37 | 0.04 | 0.810 | F 86% |
| 70 | 10.25 to 10.39 | 0.50 | 0.08 | 0.801 | F 79% |
| 71 | 10.29 to 10.42 | 0.50 | 0.08 | 0.800 | F 83% |
| 72 | 10.56 to 10.86 | 0.59 | 0.02 | 0.787 | F 80% |
| 73 | 11.02 to 11.27 | 0.50 | 0.06 | 0.772 | F 83% |
| 74 | 11.16 to 11.40 | 0.38 | 0.05 | 0.767 | F 80% |
| 75 | 12.06 to 12.32 | 0.66 | 0.03 | 0.736 | F 67% |
| 76 | 12.29 to 12.57 | 0.61 | 0.01 | 0.727 | F 66% |
| 77 | 13.36 to 13.57 | 0.44 | 0.01 | 0.688 | F 88% |
| 78 | 13.70 to 13.81 | 0.17 | 0.01 | 0.678 | F 91% |
| 79 | 14.82 to 15.29 | 0.48 | 0.05 | 0.633 | F 80% |
| 80 | 15.08 to 15.45 | 0.43 | 0.04 | 0.621 | F 92% |
| 81 | 15.36 to 15.56 | 0.42 | 0.04 | 0.615 | F 95% |
| 82 | 15.40 to 15.64 | 0.43 | 0.04 | 0.612 | F 93% |
| 83 | 15.62 to 15.80 | 0.49 | 0.07 | 0.606 | F 93% |
| 84 | 15.73 to 16.01 | 0.45 | 0.10 | 0.600 | F 86% |
| 85 | 16.53 to 16.89 | 0.14 | 0.05 | 0.571 | F 69% |
| 86 | 16.79 to 17.11 | 0.22 | 0.04 | 0.561 | F 69% |
| 87 | 17.01 to 17.56 | 0.27 | 0.05 | 0.546 | F 70% |
| 88 | 17.46 to 17.96 | 0.39 | 0.06 | 0.536 | F 66% |
| 89 | 17.81 to 18.53 | 0.43 | 0.04 | 0.515 | F 62% |
| 90 | 18.18 to 18.67 | 0.43 | 0.04 | 0.506 | F 70% |
| 91 | 18.50 to 19.11 | 0.35 | 0.04 | 0.496 | F 74% |
| 92 | 18.75 to 19.47 | 0.38 | 0.03 | 0.484 | F 78% |
| 93 | 18.97 to 20.01 | 0.39 | 0.05 | 0.471 | F 76% |
| 94 | 19.76 to 20.14 | 0.31 | 0.03 | 0.455 | F 77% |
| 95 | 20.09 to 20.28 | 0.32 | 0.04 | 0.448 | F 86% |
| 96 | 20.17 to 20.54 | 0.34 | 0.02 | 0.444 | F 81% |
| 97 | 20.39 to 20.78 | 0.27 | 0.04 | 0.433 | F 80% |
| 98 | 20.67 to 20.98 | 0.26 | 0.05 | 0.427 | F 75% |
| 99 | 20.78 to 21.40 | 0.31 | 0.07 | 0.419 | F 68% |
| 100 | 21.58 to 22.45 | 0.15 | 0.04 | 0.389 | F 62% |
| 101 | 22.33 to 23.01 | 0.22 | 0.03 | 0.367 | F 60% |
| 102 | 23.18 to 23.70 | 0.17 | 0.04 | 0.349 | F 64% |

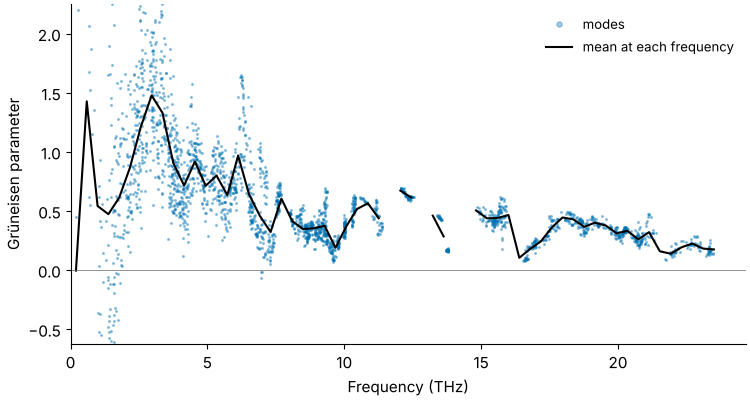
The volume Grüneisen parameters of 2,500 modes of S1 picked at random from the mesh, of which 19 lie outside the plot. A positive one softens as the crystal swells. Modes with a negative one hold 2.1% of the heat capacity at 300 K.

#### Expansion to first order

Warming at a fixed cell builds up a thermal pressure, positive in compression, whose slope with temperature is Σ c·γᵢ/V over the modes, where c is a mode's heat capacity. Letting the cell yield turns that into α = S·Σ c·γ/V. At 300 K, Cv = 2.4351 k per atom and V = 14.991 Å³ per atom, so Cv/V = 2.2427 MPa/K.

| Direction | γ, weighted by heat capacity | Thermal pressure's slope (MPa/K) | α (10⁻⁶/K) |
| --- | --- | --- | --- |
| xx | 0.587 | 1.316 | 2.24 |
| yy | 0.735 | 1.649 | 33.59 |
| zz | 0.621 | 1.392 | 14.15 |
| yz | 0.000 | 0.000 | 0.00 |
| xz | −0.084 | −0.188 | −8.95 |
| xy | 0.000 | 0.000 | 0.00 |

The first three add up to a volume coefficient of 50.0×10⁻⁶/K, and the shears are engineering strains. The tensor's principal values are 0.7, 15.6, 33.6×10⁻⁶/K. Zero-point motion alone swells the static cell by 0.89% in volume. The heat capacity at constant pressure adds T·V·α·C·α, which is 0.0260 k per atom at 300 K.

| T (K) | γ = αBV/Cv | α along a (10⁻⁶/K) | along b | along c | α volume | Volume over the static one (%) | Cp (J/(K mol of atoms)) |
| --- | --- | --- | --- | --- | --- | --- | --- |
| 30 | 0.998 | −3.18 | 8.60 | 1.91 | 7.30 | 0.901 | 2.008 |
| 40 | 1.003 | −2.92 | 11.70 | 3.28 | 12.01 | 0.911 | 3.288 |
| 50 | 0.987 | −2.46 | 14.46 | 4.59 | 16.52 | 0.925 | 4.595 |
| 75 | 0.919 | −1.43 | 19.93 | 7.24 | 25.64 | 0.979 | 7.671 |
| 100 | 0.857 | −0.74 | 23.81 | 9.07 | 32.04 | 1.051 | 10.293 |
| 125 | 0.810 | −0.20 | 26.57 | 10.38 | 36.65 | 1.137 | 12.467 |
| 150 | 0.775 | 0.28 | 28.57 | 11.36 | 40.09 | 1.233 | 14.275 |
| 200 | 0.727 | 1.10 | 31.14 | 12.72 | 44.86 | 1.447 | 17.062 |
| 250 | 0.697 | 1.75 | 32.65 | 13.62 | 47.92 | 1.679 | 19.042 |
| 300 | 0.677 | 2.24 | 33.59 | 14.25 | 49.97 | 1.924 | 20.463 |
| 350 | 0.664 | 2.60 | 34.21 | 14.69 | 51.40 | 2.178 | 21.499 |
| 400 | 0.655 | 2.87 | 34.64 | 15.01 | 52.42 | 2.438 | 22.271 |
| 450 | 0.649 | 3.08 | 34.94 | 15.25 | 53.17 | 2.702 | 22.860 |
| 500 | 0.644 | 3.24 | 35.16 | 15.44 | 53.74 | 2.969 | 23.319 |
| 600 | 0.637 | 3.46 | 35.46 | 15.69 | 54.51 | 3.511 | 23.985 |
| 700 | 0.633 | 3.60 | 35.65 | 15.85 | 55.00 | 4.058 | 24.444 |
| 800 | 0.630 | 3.70 | 35.77 | 15.96 | 55.33 | 4.610 | 24.784 |
| 900 | 0.628 | 3.76 | 35.86 | 16.04 | 55.56 | 5.165 | 25.049 |

Under 30 K the mesh is too coarse for the few modes that count. By 1000 K the strain from warming has passed 1.7% in the mean or 3% in one direction, and a theory of first order gives no value.

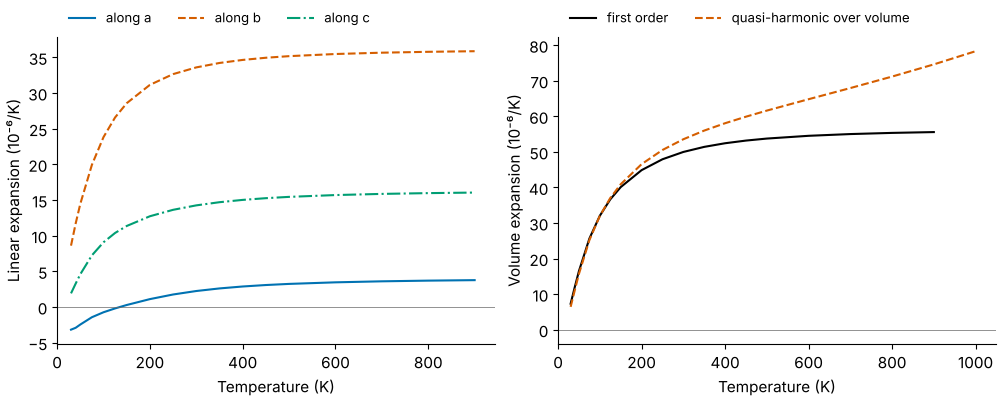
The coefficients of thermal expansion of S1, along the conventional cell's axes to first order (left) and of its volume (right). The first-order curves end before the strain from warming passes 1.7% in the mean or 3% in one direction. The quasi-harmonic curve ends where its least free energy leaves the volumes in the fit, or at 1,000 K.

#### The quasi-harmonic approximation over volume

At each of these volumes the cell's shape and the atoms were relaxed in the static potential, and the phonons were calculated again. Energies are in meV per atom, the static one being measured from the static minimum.

| Change (%) | Volume (Å³/atom) | Static energy | Static pressure (GPa) | Lowest mode (THz) | Mean (THz) | Phonons' free energy at 0 K | 300 K | 600 K | 900 K | In the fit |
| --- | --- | --- | --- | --- | --- | --- | --- | --- | --- | --- |
| −3.5 | 14.466 | 1.88 | 1.197 | 0.20 | 9.284 | 57.59 | 20.94 | −79.94 | −218.41 | no |
| −2.0 | 14.691 | 0.60 | 0.647 | 0.20 | 9.210 | 57.13 | 19.83 | −81.99 | −221.44 | no |
| −1.0 | 14.841 | 0.15 | 0.316 | 0.21 | 9.177 | 56.93 | 19.65 | −82.25 | −221.79 | yes |
| 0.0 | 14.991 | 0.00 | 0.000 | 0.20 | 9.135 | 56.67 | 19.10 | −83.26 | −223.28 | yes |
| 1.0 | 15.141 | 0.14 | −0.292 | 0.20 | 9.095 | 56.42 | 18.55 | −84.25 | −224.75 | yes |
| 2.0 | 15.291 | 0.54 | −0.558 | 0.19 | 9.056 | 56.18 | 18.02 | −85.24 | −226.20 | yes |
| 3.5 | 15.516 | 1.58 | −0.922 | 0.18 | 9.002 | 55.85 | 17.29 | −86.56 | −228.15 | yes |
| 5.0 | 15.740 | 3.11 | −1.248 | 0.18 | 8.951 | 55.53 | 16.57 | −87.89 | −230.11 | yes |
| 7.0 | 16.040 | 5.81 | −1.635 | 0.16 | 8.887 | 55.13 | 15.62 | −89.64 | −232.70 | yes |
| 9.5 | 16.415 | 10.14 | −2.048 | 0.12 | 8.810 | 54.66 | 14.31 | −92.11 | −236.34 | yes |

Modes that are imaginary or under 0.1 THz are left out of the sums, and take their entropy with them. So the fit uses the longest run of volumes round the static one in which a real lowest mode keeps a third of its frequency, the share that is left out changes by under 0.05%, the cell relaxed, and the results lie on smooth curves.

The static energy is fitted by a third-order Birch–Murnaghan curve, which gives the calculated pressures within 0.01 GPa, and the phonons' free energy by a parabola, which misses it at 300 K by at most 0.063 meV per atom. Their sum F is least at the equilibrium volume. There B = V·∂²F/∂V², α = (∂s/∂V)/B with s the entropy, and Cp = Cv + T·V·B·α².

| T (K) | Volume (Å³/atom) | B (GPa) | α volume (10⁻⁶/K) | The same to first order | Cp (J/(K mol of atoms)) |
| --- | --- | --- | --- | --- | --- |
| 0 | 15.1243 | 29.0 | 0.0 | 0.0 | 0.000 |
| 50 | 15.1287 | 28.8 | 15.7 | 16.5 | 4.646 |
| 75 | 15.1365 | 28.7 | 25.2 | 25.6 | 7.727 |
| 100 | 15.1472 | 28.5 | 32.0 | 32.0 | 10.348 |
| 125 | 15.1605 | 28.3 | 37.0 | 36.6 | 12.520 |
| 150 | 15.1751 | 28.1 | 40.9 | 40.1 | 14.326 |
| 200 | 15.2085 | 27.7 | 46.5 | 44.9 | 17.111 |
| 250 | 15.2455 | 27.2 | 50.5 | 47.9 | 19.090 |
| 300 | 15.2853 | 26.8 | 53.5 | 50.0 | 20.511 |
| 350 | 15.3274 | 26.3 | 56.0 | 51.4 | 21.549 |
| 400 | 15.3711 | 25.9 | 58.1 | 52.4 | 22.324 |
| 450 | 15.4163 | 25.4 | 59.9 | 53.2 | 22.919 |
| 500 | 15.4635 | 24.9 | 61.6 | 53.7 | 23.387 |
| 600 | 15.5615 | 24.0 | 64.8 | 54.5 | 24.078 |
| 700 | 15.6650 | 23.0 | 67.9 | 55.0 | 24.574 |
| 800 | 15.7744 | 22.0 | 71.2 | 55.3 | 24.963 |
| 900 | 15.8897 | 21.1 | 74.6 | 55.6 | 25.294 |
| 1000 | 16.0117 | 20.1 | 78.3 | none | 25.594 |

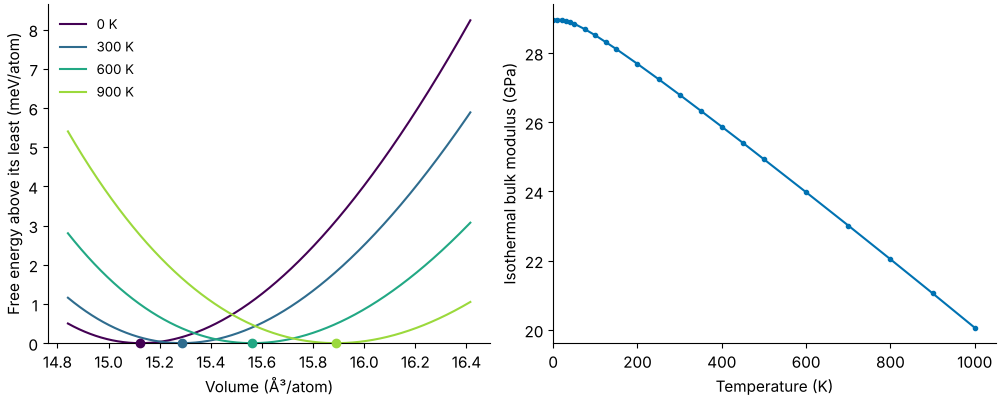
The fitted quasi-harmonic free energy of S1 against volume, each curve measured from its own lowest value, with a dot on each minimum that lies inside the range (left). The bulk modulus is the curvature at the minimum (right).

#### Error bars

The first-order calculation was repeated with a supercell of 204 atoms, a mesh of 8×6×4 and strains of ±1.0%. Its lowest mode is 1.11i THz. At 300 K the two runs give the following.

| Run | α along a (10⁻⁶/K) | along b | along c | α volume | γ = αBV/Cv | Static B (GPa) | Cp (J/(K mol of atoms)) | Entropy (J/(K mol of atoms)) |
| --- | --- | --- | --- | --- | --- | --- | --- | --- |
| Main | 2.24 | 33.59 | 14.25 | 49.97 | 0.68 | 30.40 | 20.46 | 24.56 |
| Repeated | 3.34 | 39.30 | 7.47 | 50.03 | 0.68 | 30.39 | 20.39 | 24.42 |

The fit over volume was repeated without an outer volume.

| Fit | B (GPa) | α volume (10⁻⁶/K) |
| --- | --- | --- |
| All volumes | 26.79 | 53.55 |
| Without the smallest | 26.38 | 53.06 |
| Without the largest | 27.88 | 51.99 |

| Value | Source | Arithmetic | Change |
| --- | --- | --- | --- |
| Volume expansion, first order (10⁻⁶/K) | supercell, mesh and strain | 50.03 − 49.97 | 0.06 |
| Volume expansion, first order (10⁻⁶/K) | the two theories | 53.55 − 49.97 | 3.58 |
| Volume expansion, quasi-harmonic over volume (10⁻⁶/K) | the two theories | 49.97 − 53.55 | −3.58 |
| Volume expansion, quasi-harmonic over volume (10⁻⁶/K) | the fit's range | 51.99 − 53.55 | −1.56 |
| Grüneisen parameter, αBV/Cv | supercell, mesh and strain | 0.68 − 0.68 | 0.00 |
| Grüneisen parameter, αBV/Cv | the two theories | 3.58 × 0.0136, which is BV/Cv in 10⁶ K | 0.05 |
| Cp (J/(K mol of atoms)) | supercell, mesh and strain | 20.39 − 20.46 | −0.07 |
| Cp (J/(K mol of atoms)) | the expansion's bar | 2 × 3.58/49.97 × 0.22, which is Cp − Cv | 0.03 |
| Vibrational entropy (J/(K mol of atoms)) | supercell, mesh and strain | 24.42 − 24.56 | −0.14 |
| Static bulk modulus (GPa) | supercell, mesh and strain | 30.39 − 30.40 | −0.01 |
| Bulk modulus, quasi-harmonic over volume (GPa) | the fit's range | 27.88 − 26.79 | 1.09 |

A value's bar is the root of the sum of the squares of its changes, and at least one in the last place that is printed.

### The polymorph's values

| At 300 K | Value | Error bar | The bar covers |
| --- | --- | --- | --- |
| Volume expansion, first order (10⁻⁶/K) | 50.0 | ±3.6 | supercell, mesh and strain; the two theories |
| Volume expansion, quasi-harmonic over volume (10⁻⁶/K) | 53.5 | ±3.9 | the two theories; the fit's range |
| Grüneisen parameter, αBV/Cv | 0.68 | ±0.05 | supercell, mesh and strain; the two theories |
| Cp (J/(K mol of atoms)) | 20.46 | ±0.08 | supercell, mesh and strain; the expansion's bar |
| Vibrational entropy (J/(K mol of atoms)) | 24.56 | ±0.14 | supercell, mesh and strain |
| Static bulk modulus (GPa) | 30.4 | ±0.1 | supercell, mesh and strain |
| Bulk modulus, quasi-harmonic over volume (GPa) | 26.8 | ±1.1 | the fit's range |
| Cp (J/(g K)) | 0.688 | ±0.003 | supercell, mesh and strain; the expansion's bar |
| Debye temperature of the hot limit, from the mean square frequency (K) | 680 | not calculated | nothing |

The linear expansion of S1 at 300 K, to first order and in 10⁻⁶/K, is:

| Run | Along a | Along b | Along c | Least principal value | Middle | Greatest |
| --- | --- | --- | --- | --- | --- | --- |
| Main | 2.2 | 33.6 | 14.2 | 0.7 | 15.6 | 33.6 |
| Repeated with other settings | 3.3 | 39.3 | 7.5 | 1.4 | 9.3 | 39.3 |

As a test, six supercells were drawn from the harmonic phonons' own distribution of displacements, with zero-point motion. This is the rms force that the harmonic constants miss in them, as a share of the whole, at the first of 100, 300 and 600 K where it passes 40%. A large share need not shift an element's mean frequency much.

| T (K) | All atoms of S1 | F | V | Sr |
| --- | --- | --- | --- | --- |
| 600 | 43% | 47% | 36% | 48% |

No bar covers anharmonicity beyond the quasi-harmonic level or the functional's error. The potential has no spins, so magnetic order, its heat capacity and its coupling to the lattice are left out. In S1 43% of the rms force at 600 K isn't harmonic, so its values at that temperature and above are rough. No separate long-range electric term is added to the phonons, so the splitting of longitudinal from transverse optical modes is missing at Γ and rough near it. Values above room temperature assume that the phase survives.

The route over volume fits a parabola to the phonons' free energy and entropy. On the same volumes, other polynomials give:

| T (K) | Fit | Volume expansion (10⁻⁶/K) | Bulk modulus (GPa) |
| --- | --- | --- | --- |
| 300 | Parabola, as above | 53.5 | 26.8 |
| 300 | Cubic | 49.3 | 28.6 |
| 300 | Quartic | 50.3 | 28.6 |

So these quasi-harmonic values hang on the fit's order, which no bar covers. The higher orders also follow the noise more, so they don't replace the parabola's.

## Thermal conductivity of the lattice of polymorph S1

The phonons here are calculated in the learned interatomic potential that was used for the structure search.

Phonons carry heat in two ways. Each mode travels as a particle until it is scattered, which gives κ = Σ c·v·v·τ/V from its heat capacity c, group velocity v and lifetime τ. Where branches lie closer together than their widths, heat also passes between them like a wave. That second part, the coherence, comes from the terms of the Green–Kubo formula that join two different branches at one wave vector, each weighted by a Lorentzian of their difference in frequency with the sum of their widths. It is negligible in simple crystals, but its share grows with temperature, and it can dominate in large or soft cells. Both need the modes' widths, and so the cubic part of the energy.

### Polymorph S1

The structure (34 atoms in the primitive cell) is at rest in the potential, and its harmonic constants come from a supercell of 340 atoms.

#### How anharmonic it is

Six supercells were drawn at each temperature from the harmonic phonons' own distribution of displacements, with zero-point motion and without modes under 0.3 THz. The measure is the rms of the force that the harmonic constants miss, over the rms of the whole force. Perturbation theory is taken here to be rough where that passes 0.4.

| T (K) | All atoms | F | V | Sr |
| --- | --- | --- | --- | --- |
| 100 | 0.217 | 0.220 | 0.214 | 0.234 |
| 300 | 0.299 | 0.311 | 0.273 | 0.368 |
| 600 | 0.430 | 0.466 | 0.363 | 0.479 |

#### Third-order force constants

Each atom of the primitive cell was moved by ±0.03 Å along each axis, together with each atom within 5.55 Å of it, in a supercell of 136 atoms. That took 59,904 supercells. From the force F on a third atom, Φ = −[F(+,+) − F(+,−) − F(−,+) + F(−,−)]/(4h²), where h is the step. The constants were kept for the 42,766 ordered sets of three atoms, the first in the primitive cell, that all lie within that range of one another. They should not depend on the order of the three, and averaging over the orders changed them by 0.37%. They should also sum to zero over any one atom, since moving the whole crystal costs nothing. The cut-off breaks that rule slightly, and restoring it changed them by 0.85%.

#### Widths

A mode decays into two others, or merges with one, at a rate given by the golden rule, and its width is that rate over 2π. The sum runs over a mesh of 144 wave vectors, of which 56 are distinct, with tetrahedra for the conservation of energy. Natural isotopes add a width that doesn't depend on temperature. Widths here are full widths in THz, and a lifetime is τ = 1/(2π × width). These are the optical modes at Γ. The rule fails for a mode that is wider than its frequency, and overstates the isotopes' width in a flat branch. No separate long-range electric term is added to the phonons, so the splitting of longitudinal from transverse optical modes is missing at Γ and rough near it.

| Mode | THz | Width at 100 K | 300 K | 600 K | From isotopes | Lifetime at 300 K (ps) |
| --- | --- | --- | --- | --- | --- | --- |
| 4 | 1.45 | 0.0383 | 0.1346 | 0.2743 | 0.0000 | 1.18 |
| 5 | 1.50 | 0.0202 | 0.0699 | 0.1424 | 0.0000 | 2.28 |
| 6 | 1.81 | 0.0263 | 0.0934 | 0.1911 | 0.0000 | 1.70 |
| 7 | 2.13 | 0.0405 | 0.1483 | 0.3039 | 0.0000 | 1.07 |
| 8 | 2.15 | 0.0203 | 0.0728 | 0.1490 | 0.0000 | 2.19 |
| 9 | 2.36 | 0.0356 | 0.1341 | 0.2757 | 0.0000 | 1.19 |
| 10 | 2.39 | 0.0515 | 0.1802 | 0.3678 | 0.0000 | 0.883 |
| 11 | 2.42 | 0.0358 | 0.1274 | 0.2602 | 0.0000 | 1.25 |
| 12 | 2.57 | 0.0411 | 0.1471 | 0.3010 | 0.0001 | 1.08 |
| 13 | 2.69 | 0.0552 | 0.1942 | 0.3964 | 0.0001 | 0.819 |
| 14 | 2.84 | 0.0577 | 0.2055 | 0.4198 | 0.0000 | 0.775 |
| 15 | 2.94 | 0.0445 | 0.1648 | 0.3408 | 0.0000 | 0.966 |
| 16 | 2.95 | 0.0584 | 0.2028 | 0.4131 | 0.0000 | 0.785 |
| 17 | 3.31 | 0.0836 | 0.2891 | 0.5905 | 0.0013 | 0.548 |
| 18 | 3.32 | 0.0467 | 0.1647 | 0.3371 | 0.0000 | 0.966 |
| 19 | 3.46 | 0.0734 | 0.2509 | 0.5139 | 0.0000 | 0.634 |
| 20 | 3.61 | 0.0767 | 0.2643 | 0.5406 | 0.0000 | 0.602 |
| 21 | 3.74 | 0.0671 | 0.2409 | 0.4953 | 0.0000 | 0.661 |
| 22 | 3.83 | 0.0768 | 0.2650 | 0.5422 | 0.0008 | 0.599 |
| 23 | 3.92 | 0.0458 | 0.1630 | 0.3344 | 0.0003 | 0.974 |
| 24 | 3.92 | 0.0492 | 0.1773 | 0.3656 | 0.0000 | 0.898 |
| 25 | 4.08 | 0.0942 | 0.3085 | 0.6264 | 0.0001 | 0.516 |
| 26 | 4.12 | 0.0505 | 0.1784 | 0.3656 | 0.0003 | 0.891 |
| 27 | 4.27 | 0.0627 | 0.2346 | 0.4862 | 0.0002 | 0.678 |
| 28 | 4.47 | 0.0712 | 0.2474 | 0.5076 | 0.0001 | 0.643 |
| 29 | 4.51 | 0.0925 | 0.2987 | 0.6072 | 0.0004 | 0.532 |
| 30 | 4.58 | 0.0921 | 0.2989 | 0.6062 | 0.0002 | 0.532 |
| 31 | 4.62 | 0.0626 | 0.2248 | 0.4643 | 0.0000 | 0.708 |
| 32 | 4.86 | 0.0771 | 0.2689 | 0.5530 | 0.0001 | 0.592 |
| 33 | 4.91 | 0.0927 | 0.3172 | 0.6492 | 0.0001 | 0.502 |
| 34 | 5.14 | 0.0664 | 0.2301 | 0.4747 | 0.0001 | 0.691 |
| 35 | 5.27 | 0.0925 | 0.2961 | 0.6030 | 0.0001 | 0.537 |
| 36 | 5.38 | 0.0745 | 0.2551 | 0.5237 | 0.0000 | 0.624 |
| 37 | 5.41 | 0.0707 | 0.2269 | 0.4638 | 0.0000 | 0.701 |
| 38 | 5.69 | 0.0738 | 0.2338 | 0.4743 | 0.0001 | 0.681 |
| 39 | 5.85 | 0.0802 | 0.2796 | 0.5788 | 0.0000 | 0.569 |
| 40 | 5.89 | 0.0688 | 0.2274 | 0.4644 | 0.0000 | 0.700 |
| 41 | 5.97 | 0.0916 | 0.2943 | 0.6001 | 0.0000 | 0.541 |
| 42 | 6.09 | 0.0917 | 0.2881 | 0.5833 | 0.0000 | 0.552 |
| 43 | 6.15 | 0.0972 | 0.3061 | 0.6229 | 0.0000 | 0.520 |
| 44 | 6.53 | 0.1116 | 0.3325 | 0.6715 | 0.0000 | 0.479 |
| 45 | 6.60 | 0.0868 | 0.2716 | 0.5531 | 0.0000 | 0.586 |
| 46 | 6.92 | 0.0859 | 0.2621 | 0.5332 | 0.0000 | 0.607 |
| 47 | 7.06 | 0.0677 | 0.2033 | 0.4111 | 0.0000 | 0.783 |
| 48 | 7.15 | 0.1484 | 0.4630 | 0.9394 | 0.0001 | 0.344 |
| 49 | 7.29 | 0.0832 | 0.2483 | 0.5012 | 0.0000 | 0.641 |
| 50 | 7.31 | 0.0985 | 0.2940 | 0.5935 | 0.0000 | 0.541 |
| 51 | 7.51 | 0.1228 | 0.3591 | 0.7236 | 0.0001 | 0.443 |
| 52 | 7.55 | 0.1281 | 0.3562 | 0.7110 | 0.0000 | 0.447 |
| 53 | 8.17 | 0.0918 | 0.2426 | 0.4831 | 0.0000 | 0.656 |
| 54 | 8.23 | 0.0861 | 0.2495 | 0.5021 | 0.0000 | 0.638 |
| 55 | 8.33 | 0.1017 | 0.2964 | 0.6010 | 0.0000 | 0.537 |
| 56 | 8.51 | 0.0854 | 0.2206 | 0.4368 | 0.0000 | 0.722 |
| 57 | 8.63 | 0.0978 | 0.2624 | 0.5234 | 0.0000 | 0.606 |
| 58 | 8.74 | 0.0712 | 0.1904 | 0.3790 | 0.0000 | 0.836 |
| 59 | 9.07 | 0.1143 | 0.3282 | 0.6627 | 0.0000 | 0.485 |
| 60 | 9.10 | 0.1546 | 0.4005 | 0.7938 | 0.0000 | 0.397 |
| 61 | 9.20 | 0.1275 | 0.3428 | 0.6844 | 0.0000 | 0.464 |
| 62 | 9.22 | 0.1107 | 0.3069 | 0.6162 | 0.0000 | 0.519 |
| 63 | 9.28 | 0.1077 | 0.2959 | 0.5925 | 0.0000 | 0.538 |
| 64 | 9.38 | 0.1097 | 0.2919 | 0.5826 | 0.0000 | 0.545 |
| 65 | 9.45 | 0.0622 | 0.1686 | 0.3386 | 0.0000 | 0.944 |
| 66 | 9.60 | 0.1419 | 0.3570 | 0.7070 | 0.0000 | 0.446 |
| 67 | 9.78 | 0.0985 | 0.2849 | 0.5762 | 0.0000 | 0.559 |
| 68 | 9.97 | 0.0984 | 0.2851 | 0.5814 | 0.0000 | 0.558 |
| 69 | 10.04 | 0.0882 | 0.2354 | 0.4704 | 0.0000 | 0.676 |
| 70 | 10.27 | 0.1046 | 0.2849 | 0.5735 | 0.0000 | 0.559 |
| 71 | 10.29 | 0.0915 | 0.2494 | 0.5031 | 0.0000 | 0.638 |
| 72 | 10.56 | 0.1150 | 0.2970 | 0.5908 | 0.0000 | 0.536 |
| 73 | 11.01 | 0.1524 | 0.4226 | 0.8518 | 0.0000 | 0.377 |
| 74 | 11.27 | 0.1157 | 0.3358 | 0.6825 | 0.0000 | 0.474 |
| 75 | 12.19 | 0.1583 | 0.4444 | 0.8982 | 0.0000 | 0.358 |
| 76 | 12.35 | 0.1628 | 0.4580 | 0.9256 | 0.0000 | 0.347 |
| 77 | 13.37 | 0.1337 | 0.3267 | 0.6446 | 0.0000 | 0.487 |
| 78 | 13.70 | 0.2252 | 0.5153 | 1.0057 | 0.0000 | 0.309 |
| 79 | 14.82 | 0.2468 | 0.5859 | 1.1533 | 0.0000 | 0.272 |
| 80 | 15.25 | 0.1372 | 0.3065 | 0.5981 | 0.0000 | 0.519 |
| 81 | 15.56 | 0.1639 | 0.3686 | 0.7203 | 0.0000 | 0.432 |
| 82 | 15.61 | 0.2160 | 0.4972 | 0.9745 | 0.0000 | 0.320 |
| 83 | 15.65 | 0.2514 | 0.5551 | 1.0729 | 0.0000 | 0.287 |
| 84 | 16.04 | 0.1546 | 0.3652 | 0.7165 | 0.0000 | 0.436 |
| 85 | 16.78 | 0.1480 | 0.3419 | 0.6651 | 0.0000 | 0.466 |
| 86 | 16.99 | 0.1098 | 0.2522 | 0.4901 | 0.0000 | 0.631 |
| 87 | 17.00 | 0.1254 | 0.2937 | 0.5737 | 0.0000 | 0.542 |
| 88 | 17.53 | 0.0865 | 0.2112 | 0.4147 | 0.0001 | 0.753 |
| 89 | 17.77 | 0.1027 | 0.2261 | 0.4354 | 0.0000 | 0.704 |
| 90 | 18.21 | 0.0821 | 0.2157 | 0.4288 | 0.0000 | 0.738 |
| 91 | 18.50 | 0.1070 | 0.2606 | 0.5107 | 0.0000 | 0.611 |
| 92 | 18.79 | 0.0945 | 0.1938 | 0.3664 | 0.0000 | 0.821 |
| 93 | 18.98 | 0.1571 | 0.3275 | 0.6206 | 0.0000 | 0.486 |
| 94 | 19.89 | 0.1269 | 0.2737 | 0.5199 | 0.0000 | 0.581 |
| 95 | 20.13 | 0.1554 | 0.3246 | 0.6130 | 0.0000 | 0.490 |
| 96 | 20.31 | 0.1063 | 0.2216 | 0.4181 | 0.0000 | 0.718 |
| 97 | 20.38 | 0.1609 | 0.2828 | 0.5135 | 0.0000 | 0.563 |
| 98 | 20.75 | 0.0976 | 0.2051 | 0.3874 | 0.0000 | 0.776 |
| 99 | 20.81 | 0.1425 | 0.2843 | 0.5316 | 0.0000 | 0.560 |
| 100 | 22.21 | 0.1708 | 0.3397 | 0.6306 | 0.0000 | 0.468 |
| 101 | 22.48 | 0.2125 | 0.3685 | 0.6628 | 0.0000 | 0.432 |
| 102 | 23.19 | 0.0829 | 0.1449 | 0.2601 | 0.0000 | 1.10 |

Over the whole mesh at 300 K, with the branches numbered by frequency and the means weighted by heat capacity:

| Branch | Mean THz | Heat capacity (kJ/(m³ K)) | Mean speed (km/s) | Mean width (THz) | Particle conductivity (mW/(m K)) |
| --- | --- | --- | --- | --- | --- |
| 1 | 0.99 | 26.5 | 1.232 | 0.0579 | 69.4 |
| 2 | 1.15 | 26.8 | 1.116 | 0.0559 | 79.3 |
| 3 | 1.40 | 26.8 | 0.994 | 0.0753 | 49.6 |
| 4 | 1.56 | 26.9 | 0.655 | 0.0852 | 9.9 |
| 5 | 1.70 | 26.9 | 0.703 | 0.0960 | 10.0 |
| 6 | 1.82 | 26.9 | 0.628 | 0.0963 | 7.2 |
| 7 | 2.01 | 26.9 | 0.583 | 0.1128 | 6.1 |
| 8 | 2.13 | 26.8 | 0.601 | 0.1214 | 5.4 |
| 9 | 2.27 | 26.8 | 0.487 | 0.1306 | 3.3 |
| 10 | 2.38 | 26.8 | 0.555 | 0.1310 | 4.5 |
| 11 | 2.47 | 26.7 | 0.433 | 0.1379 | 2.3 |
| 12 | 2.61 | 26.7 | 0.467 | 0.1521 | 2.8 |
| 13 | 2.72 | 26.7 | 0.538 | 0.1656 | 3.2 |
| 14 | 2.89 | 26.6 | 0.525 | 0.1783 | 2.9 |
| 15 | 3.03 | 26.6 | 0.372 | 0.1959 | 1.2 |
| 16 | 3.15 | 26.5 | 0.409 | 0.1908 | 1.5 |
| 17 | 3.29 | 26.5 | 0.362 | 0.2198 | 1.1 |
| 18 | 3.40 | 26.4 | 0.453 | 0.1944 | 1.9 |
| 19 | 3.53 | 26.4 | 0.496 | 0.2137 | 2.0 |
| 20 | 3.63 | 26.3 | 0.383 | 0.2064 | 1.2 |
| 21 | 3.73 | 26.3 | 0.374 | 0.2154 | 1.1 |
| 22 | 3.82 | 26.3 | 0.288 | 0.2169 | 0.7 |
| 23 | 3.89 | 26.2 | 0.285 | 0.1979 | 0.7 |
| 24 | 4.00 | 26.2 | 0.384 | 0.2108 | 1.3 |
| 25 | 4.12 | 26.1 | 0.295 | 0.2144 | 0.8 |
| 26 | 4.19 | 26.1 | 0.339 | 0.2158 | 0.9 |
| 27 | 4.28 | 26.1 | 0.329 | 0.2293 | 0.8 |
| 28 | 4.38 | 26.0 | 0.348 | 0.2402 | 0.9 |
| 29 | 4.48 | 26.0 | 0.395 | 0.2535 | 1.0 |
| 30 | 4.57 | 25.9 | 0.335 | 0.2547 | 0.8 |
| 31 | 4.67 | 25.9 | 0.379 | 0.2689 | 1.0 |
| 32 | 4.80 | 25.8 | 0.372 | 0.2575 | 0.9 |
| 33 | 4.92 | 25.7 | 0.391 | 0.2697 | 1.1 |
| 34 | 5.13 | 25.6 | 0.378 | 0.2730 | 0.9 |
| 35 | 5.23 | 25.6 | 0.404 | 0.2766 | 1.1 |
| 36 | 5.35 | 25.5 | 0.418 | 0.2570 | 1.2 |
| 37 | 5.50 | 25.4 | 0.409 | 0.2834 | 1.0 |
| 38 | 5.63 | 25.3 | 0.406 | 0.2448 | 1.1 |
| 39 | 5.80 | 25.2 | 0.271 | 0.2819 | 0.5 |
| 40 | 5.89 | 25.2 | 0.283 | 0.3041 | 0.4 |
| 41 | 6.00 | 25.1 | 0.272 | 0.3317 | 0.4 |
| 42 | 6.18 | 25.0 | 0.439 | 0.3104 | 1.0 |
| 43 | 6.31 | 24.9 | 0.387 | 0.2971 | 0.8 |
| 44 | 6.53 | 24.8 | 0.265 | 0.2778 | 0.4 |
| 45 | 6.63 | 24.7 | 0.274 | 0.2825 | 0.4 |
| 46 | 6.80 | 24.6 | 0.380 | 0.2740 | 0.8 |
| 47 | 6.97 | 24.4 | 0.339 | 0.3966 | 0.6 |
| 48 | 7.07 | 24.4 | 0.344 | 0.3341 | 0.8 |
| 49 | 7.23 | 24.3 | 0.312 | 0.2359 | 0.8 |
| 50 | 7.37 | 24.2 | 0.202 | 0.2575 | 0.2 |
| 51 | 7.54 | 24.0 | 0.138 | 0.4172 | 0.1 |
| 52 | 7.61 | 24.0 | 0.179 | 0.4009 | 0.1 |
| 53 | 8.07 | 23.6 | 0.190 | 0.3226 | 0.2 |
| 54 | 8.30 | 23.4 | 0.487 | 0.2662 | 1.5 |
| 55 | 8.40 | 23.4 | 0.468 | 0.2637 | 1.4 |
| 56 | 8.58 | 23.2 | 0.284 | 0.2293 | 0.6 |
| 57 | 8.66 | 23.1 | 0.252 | 0.2205 | 0.6 |
| 58 | 8.81 | 23.0 | 0.183 | 0.2415 | 0.2 |
| 59 | 9.00 | 22.9 | 0.305 | 0.2852 | 0.5 |
| 60 | 9.07 | 22.8 | 0.298 | 0.2932 | 0.5 |
| 61 | 9.16 | 22.7 | 0.222 | 0.3030 | 0.3 |
| 62 | 9.24 | 22.7 | 0.180 | 0.2940 | 0.2 |
| 63 | 9.30 | 22.6 | 0.144 | 0.2821 | 0.1 |
| 64 | 9.35 | 22.6 | 0.178 | 0.2813 | 0.2 |
| 65 | 9.49 | 22.4 | 0.262 | 0.2662 | 0.5 |
| 66 | 9.61 | 22.3 | 0.202 | 0.2987 | 0.2 |
| 67 | 9.77 | 22.2 | 0.132 | 0.2945 | 0.1 |
| 68 | 9.99 | 22.0 | 0.103 | 0.2814 | 0.1 |
| 69 | 10.03 | 22.0 | 0.080 | 0.2620 | 0.0 |
| 70 | 10.31 | 21.7 | 0.186 | 0.2698 | 0.2 |
| 71 | 10.35 | 21.7 | 0.147 | 0.2854 | 0.1 |
| 72 | 10.72 | 21.3 | 0.297 | 0.3438 | 0.4 |
| 73 | 11.15 | 20.9 | 0.259 | 0.3760 | 0.2 |
| 74 | 11.29 | 20.8 | 0.292 | 0.3413 | 0.3 |
| 75 | 12.19 | 19.9 | 0.439 | 0.4287 | 0.6 |
| 76 | 12.41 | 19.7 | 0.329 | 0.4413 | 0.3 |
| 77 | 13.48 | 18.6 | 0.223 | 0.3016 | 0.2 |
| 78 | 13.77 | 18.4 | 0.121 | 0.6518 | 0.0 |
| 79 | 14.99 | 17.1 | 0.636 | 0.5023 | 1.3 |
| 80 | 15.29 | 16.8 | 0.533 | 0.4210 | 0.8 |
| 81 | 15.45 | 16.7 | 0.254 | 0.4305 | 0.2 |
| 82 | 15.54 | 16.6 | 0.367 | 0.4622 | 0.4 |
| 83 | 15.70 | 16.4 | 0.329 | 0.4430 | 0.3 |
| 84 | 15.85 | 16.3 | 0.427 | 0.4344 | 0.5 |
| 85 | 16.66 | 15.5 | 0.453 | 0.3453 | 0.7 |
| 86 | 16.94 | 15.2 | 0.397 | 0.2849 | 0.6 |
| 87 | 17.35 | 14.8 | 0.592 | 0.3313 | 1.1 |
| 88 | 17.62 | 14.5 | 0.619 | 0.2942 | 1.3 |
| 89 | 18.22 | 13.9 | 0.938 | 0.2319 | 3.3 |
| 90 | 18.47 | 13.7 | 0.725 | 0.2538 | 1.9 |
| 91 | 18.75 | 13.4 | 0.834 | 0.2532 | 2.9 |
| 92 | 19.12 | 13.1 | 0.915 | 0.2652 | 3.0 |
| 93 | 19.48 | 12.8 | 1.217 | 0.2841 | 4.8 |
| 94 | 19.97 | 12.3 | 0.603 | 0.2933 | 1.0 |
| 95 | 20.18 | 12.1 | 0.264 | 0.2733 | 0.2 |
| 96 | 20.30 | 12.0 | 0.440 | 0.2660 | 0.7 |
| 97 | 20.62 | 11.7 | 0.429 | 0.2588 | 0.6 |
| 98 | 20.80 | 11.6 | 0.508 | 0.2581 | 0.8 |
| 99 | 21.07 | 11.3 | 0.777 | 0.2205 | 2.0 |
| 100 | 22.01 | 10.5 | 1.537 | 0.3114 | 5.1 |
| 101 | 22.74 | 9.9 | 1.316 | 0.3203 | 3.6 |
| 102 | 23.37 | 9.4 | 0.673 | 0.1621 | 1.9 |

The heat capacity comes to 2.24 MJ/(m³ K), and the last column to 0.338 W/(m K). The mean mode moves at 0.42 km/s and has a width of 0.26 THz, against a mean spacing between branches of 23.70/102 = 0.23 THz. Weighted by the particle conductivity, the median speed is 1.72 km/s, the median lifetime 2.6 ps and the median mean free path 4.2 nm.

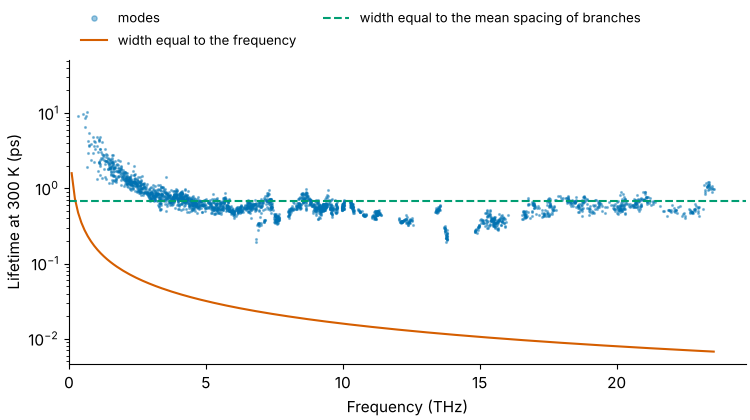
The lifetimes at 300 K of 2,500 modes of S1, picked at random from the mesh's distinct wave vectors. Modes below the dashed line overlap their neighbours, as do some above it where branches crowd. Below the solid line a mode would hardly oscillate, and none of those drawn lies there.

#### The conductivity

Conductivities are in W/(m K). x, y and z are the Cartesian axes in which the conventional cell's unit vectors are a = (−1.000, 0.000, 0.000), b = (0.000, 1.000, 0.000), c = (0.011, 0.000, −1.000).

| T (K) | xx | yy | zz | yz | xz | xy | Mean as particles | Mean between branches | Mean in total | Width ÷ frequency, capped at 100%, mean by heat capacity |
| --- | --- | --- | --- | --- | --- | --- | --- | --- | --- | --- |
| 50 | 2.350 | 0.994 | 3.964 | 0.000 | 0.117 | 0.000 | 2.382 | 0.054 | 2.436 | 0.6% |
| 100 | 1.096 | 0.575 | 1.667 | 0.000 | 0.045 | 0.000 | 0.967 | 0.146 | 1.113 | 1.5% |
| 150 | 0.854 | 0.519 | 1.170 | 0.000 | 0.029 | 0.000 | 0.626 | 0.221 | 0.848 | 2.3% |
| 200 | 0.776 | 0.518 | 0.982 | 0.000 | 0.019 | 0.000 | 0.478 | 0.281 | 0.758 | 3.0% |
| 300 | 0.732 | 0.546 | 0.840 | 0.000 | 0.005 | 0.000 | 0.338 | 0.368 | 0.706 | 4.3% |
| 400 | 0.721 | 0.575 | 0.784 | 0.000 | −0.001 | 0.000 | 0.265 | 0.429 | 0.693 | 5.6% |
| 500 | 0.718 | 0.599 | 0.755 | 0.000 | −0.003 | 0.000 | 0.218 | 0.473 | 0.691 | 6.8% |
| 600 | 0.717 | 0.620 | 0.739 | 0.000 | −0.003 | 0.000 | 0.185 | 0.507 | 0.692 | 8.1% |
| 750 | 0.720 | 0.646 | 0.727 | 0.000 | −0.002 | 0.000 | 0.150 | 0.547 | 0.697 | 10.1% |
| 900 | 0.723 | 0.668 | 0.722 | 0.000 | −0.001 | 0.000 | 0.126 | 0.578 | 0.705 | 12.1% |

At 300 K the principal values are 0.546, 0.732 and 0.840, and the terms between branches give 52% of the mean. From 300 to 600 K the mean goes as T to the power −0.03, where particles with a classical heat capacity would give −1. The value at 50 K hangs on few modes, and is the least sure.

With the heat capacity C, the mean conductivity gives the diffusivity κ/C, which sets how fast a change of temperature spreads, and the effusivity √(κC), which sets how much heat a surface takes up.

| T (K) | κ (W/(m K)) | C (MJ/(m³ K)) | Diffusivity (mm²/s) | Effusivity (W √s/(m² K)) |
| --- | --- | --- | --- | --- |
| 100 | 1.11 | 1.14 | 0.980 | 1120 |
| 300 | 0.706 | 2.24 | 0.315 | 1260 |
| 600 | 0.692 | 2.60 | 0.266 | 1340 |

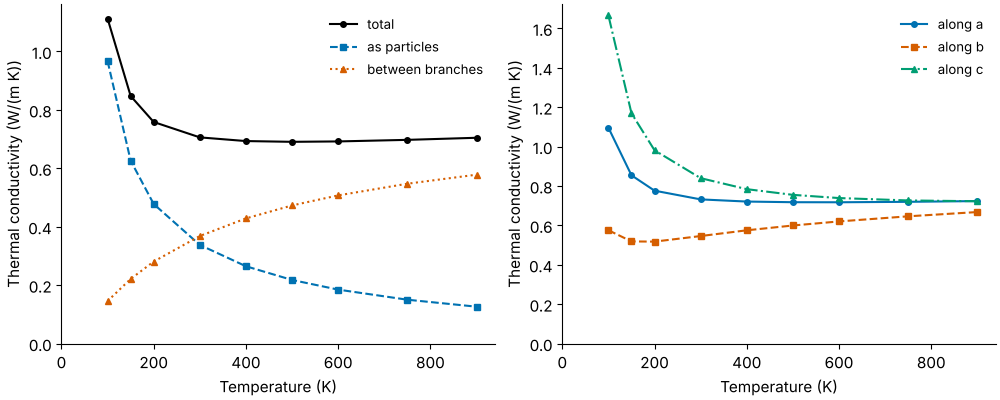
The lattice's thermal conductivity of S1, from the first run (on a mesh, with Lorentzian lines), as the mean over directions with its two parts (left), and in total along the conventional cell's axes (right).

#### Which phonons carry it

| Frequency (THz) | Particle conductivity at 300 K (mW/(m K)) |
| --- | --- |
| 0.00 to 1.19 | 174.7 |
| 1.19 to 2.37 | 67.5 |
| 2.37 to 3.56 | 20.8 |
| 3.56 to 4.74 | 11.8 |
| 4.74 to 5.93 | 7.9 |
| 5.93 to 7.11 | 5.1 |
| 7.11 to 8.30 | 2.4 |
| 8.30 to 9.48 | 5.4 |
| 9.48 to 10.67 | 1.2 |
| 10.67 to 11.85 | 0.8 |
| 11.85 to 13.04 | 0.9 |
| 13.04 to 14.23 | 0.2 |
| 14.23 to 15.41 | 2.1 |
| 15.41 to 16.60 | 1.4 |
| 16.60 to 17.78 | 3.4 |
| 17.78 to 18.97 | 8.8 |
| 18.97 to 20.15 | 8.5 |
| 20.15 to 21.34 | 4.3 |
| 21.34 to 22.52 | 6.0 |
| 22.52 to 23.71 | 4.7 |

| Mean free path up to (nm) | Share of the particle conductivity |
| --- | --- |
| 0.12 | 0.6% |
| 0.24 | 4.3% |
| 0.48 | 13.4% |
| 0.96 | 26.2% |
| 1.9 | 39.7% |
| 3.9 | 49.2% |
| 7.7 | 64.1% |
| 15 | 77.5% |

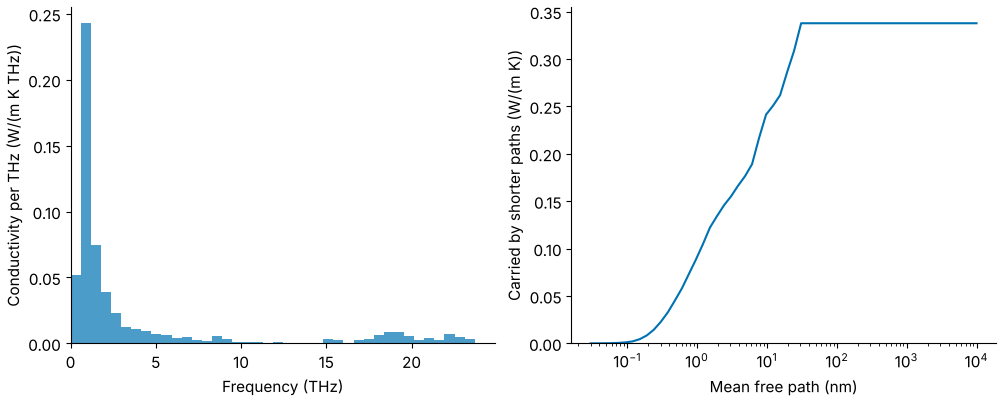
Which phonons of S1 carry the particle part of the conductivity at 300 K, by frequency (left) and accumulated over mean free path (right). Half of it comes from under 1.1 THz, and half from paths shorter than 4.2 nm.

Walls a distance L apart add a rate of about v/L to each mode. This is the mean conductivity with them, taking the terms between branches as unchanged, beside that of an isotopically pure crystal.

| T (K) | Large crystal | L = 10 nm | L = 30 nm | L = 100 nm | L = 1,000 nm | No isotopes |
| --- | --- | --- | --- | --- | --- | --- |
| 100 | 1.11 | 0.528 | 0.717 | 0.909 | 1.08 | 1.11 |
| 300 | 0.706 | 0.596 | 0.648 | 0.683 | 0.703 | 0.706 |
| 600 | 0.692 | 0.655 | 0.675 | 0.686 | 0.691 | 0.692 |

#### Convergence

At 300 K, as means over directions in W/(m K):

| Run | Wave vectors | Range of the constants (Å) | As particles | Between branches | Total |
| --- | --- | --- | --- | --- | --- |
| Main | 144 | 5.55 | 0.338 | 0.368 | 0.706 |
| Coarser mesh | 72 | 5.55 | 0.298 | 0.369 | 0.666 |
| Coarser mesh and shorter range | 72 | 4.55 | 0.295 | 0.369 | 0.663 |

The runs' differences give an error bar on the mean at 300 K. Where the finer mesh gives more, what a mesh misses is taken to go as its spacing.

| Source | Arithmetic | Change (W/(m K)) |
| --- | --- | --- |
| Mesh, carried on to an endless one | (0.706 − 0.666)/(∛(144/72) − 1) | 0.154 |
| Range of the constants | 0.663 − 0.666 | −0.003 |

The root of the sum of their squares is 0.154 W/(m K).

A finite mesh misses the longest sound waves, and relaxation times treat collisions that keep the crystal momentum as if they resisted the flow. Both tend to make the value too low, and leaving out four-phonon scattering and defects makes it too high.

### The polymorph's values

At 300 K the mean is 0.71 ± 0.15 W/(m K). That bar is the mean's alone, and covers the mesh and the range of the third-order constants, but those constants weren't tested against DFT for S1. It doesn't cover the harmonic supercell's size, four-phonon scattering, the shift of frequencies with temperature or defects, which may matter more.

At 300 K S1 conducts 0.732, 0.546 and 0.840 W/(m K) along its conventional axes a, b and c. Half of its particle part comes from mean free paths under 4.2 nm, and grains of 30 nm would bring the mean down to 0.648 W/(m K).

The potential has no spins, so magnetic order, its heat capacity and its coupling to the lattice are left out. In S1 43% of the rms force at 600 K isn't harmonic, so its values at that temperature and above are rough. No separate long-range electric term is added to the phonons, so the splitting of longitudinal from transverse optical modes is missing at Γ and rough near it. The values are for a perfect crystal, and assume that the phase survives at each temperature.

The mesh misses the longest sound waves, which its part of the bar doesn't cover. In other structures that left the conductivity too low as a rule, most of all when cold. The Lorentzian lines also overstate the terms between branches, by up to 4% of the mean at 300 K in a rough test with damped oscillators, and by more when hot.

## Inelastic neutron scattering of polymorph S1

The phonons here are calculated in the learned interatomic potential that was used for the structure search.

A neutron that creates a phonon loses that phonon's energy, so the scattering at each momentum transfer Q maps the spectrum. For one mode of angular frequency ω and eigenvector e, the strength is |Σ b·exp(−Q·U·Q/2)·(Q·e)/√m|²·(n + 1)·ħ/(2ω). Σ runs over the primitive cell's N atoms, b is the natural element's coherent scattering length in pymatgen's table, U the atom's mean square displacement, m its mass and n the mode's occupation. The dynamical matrix is taken at Q with the atoms' positions in its phases, so e already holds the phase factor through which the atoms interfere. S(Q, E) is the sum of the strengths in an energy bin, averaged over the directions of Q, and divided by N and by the bin's width. Modes under 0.1 THz are left out.

### Polymorph S1

The phonons are the learned potential's, from a supercell of 340 atoms. In each of 40 shells of Q, 0.25 1/Å thick, 100 vectors were drawn at random. The table gives S(Q, E) in thousandths of fm² per meV and atom, averaged over ranges of Q in 1/Å. Empty rows are skipped. Below the optical modes the scattering comes from few of the vectors, and is the least sure. Warming fills the low modes, but its thermal factor also weakens every one-phonon line, so the warm spectrum can lie under the cold one at high energies.

| Energy (meV) | 20 K, Q 0 to 2 | 20 K, Q 2 to 4 | 20 K, Q 4 to 6 | 20 K, Q 6 to 8 | 20 K, Q 8 to 10 | 300 K, Q 2 to 10 |
| --- | --- | --- | --- | --- | --- | --- |
| 0.0 to 2.5 | 0.5 | 18.5 | 44.1 | 65.9 | 85.9 | 264.3 |
| 2.5 to 5.1 | 1.3 | 32.7 | 72.8 | 127.6 | 178.9 | 283.4 |
| 5.1 to 7.6 | 2.2 | 55.2 | 129.3 | 211.4 | 289.6 | 324.3 |
| 7.6 to 10.2 | 2.2 | 48.5 | 120.2 | 200.7 | 278.4 | 224.5 |
| 10.2 to 12.7 | 1.9 | 40.5 | 100.6 | 156.2 | 210.2 | 152.4 |
| 12.7 to 15.3 | 2.0 | 35.8 | 87.1 | 142.9 | 199.4 | 119.7 |
| 15.3 to 17.8 | 2.7 | 40.5 | 95.0 | 155.0 | 223.9 | 116.9 |
| 17.8 to 20.4 | 2.5 | 29.6 | 73.4 | 118.0 | 168.8 | 80.2 |
| 20.4 to 22.9 | 2.0 | 20.5 | 50.3 | 80.5 | 116.5 | 50.6 |
| 22.9 to 25.5 | 2.3 | 19.7 | 48.2 | 85.0 | 118.1 | 45.7 |
| 25.5 to 28.0 | 2.1 | 15.2 | 38.5 | 64.8 | 93.0 | 34.9 |
| 28.0 to 30.6 | 2.7 | 15.6 | 38.6 | 66.6 | 91.7 | 32.1 |
| 30.6 to 33.1 | 1.3 | 7.1 | 18.2 | 33.1 | 47.8 | 16.1 |
| 33.1 to 35.7 | 2.5 | 10.6 | 27.8 | 49.6 | 69.0 | 22.5 |
| 35.7 to 38.2 | 4.1 | 14.6 | 38.2 | 69.4 | 94.4 | 29.4 |
| 38.2 to 40.8 | 4.0 | 13.2 | 33.7 | 63.6 | 90.9 | 27.7 |
| 40.8 to 43.3 | 2.6 | 8.3 | 23.1 | 43.8 | 61.9 | 19.0 |
| 43.3 to 45.9 | 0.7 | 2.3 | 6.0 | 11.5 | 16.1 | 5.1 |
| 45.9 to 48.4 | 0.9 | 3.4 | 9.4 | 17.0 | 24.4 | 7.8 |
| 48.4 to 51.0 | 0.2 | 1.7 | 4.0 | 7.3 | 11.6 | 3.6 |
| 51.0 to 53.5 | 0.3 | 1.4 | 3.9 | 6.5 | 9.7 | 3.1 |
| 53.5 to 56.1 | 0.1 | 2.0 | 5.0 | 8.6 | 13.0 | 4.1 |
| 56.1 to 58.6 | 0.2 | 2.0 | 5.2 | 8.9 | 12.5 | 4.1 |
| 61.2 to 63.7 | 0.4 | 3.6 | 9.2 | 16.2 | 23.1 | 7.4 |
| 63.7 to 66.3 | 0.6 | 7.1 | 17.0 | 30.0 | 44.0 | 13.7 |
| 66.3 to 68.8 | 0.1 | 0.6 | 1.3 | 2.3 | 3.2 | 1.0 |
| 68.8 to 71.4 | 0.2 | 2.1 | 5.2 | 9.0 | 14.0 | 4.1 |
| 71.4 to 73.9 | 0.3 | 2.1 | 5.5 | 9.4 | 13.1 | 4.0 |
| 73.9 to 76.5 | 0.2 | 1.5 | 3.7 | 6.4 | 9.3 | 2.7 |
| 76.5 to 79.0 | 0.5 | 2.5 | 6.2 | 10.9 | 16.3 | 4.5 |
| 79.0 to 81.5 | 0.3 | 1.2 | 3.5 | 6.3 | 8.9 | 2.5 |
| 81.5 to 84.1 | 1.0 | 3.2 | 8.8 | 16.5 | 24.5 | 6.8 |
| 84.1 to 86.6 | 0.7 | 2.3 | 6.0 | 12.0 | 16.0 | 4.6 |
| 86.6 to 89.2 | 0.2 | 0.7 | 1.9 | 3.5 | 5.0 | 1.4 |
| 89.2 to 91.7 | 0.1 | 0.6 | 1.7 | 2.9 | 4.2 | 1.2 |
| 91.7 to 94.3 | 0.1 | 0.6 | 1.6 | 2.8 | 4.2 | 1.1 |
| 94.3 to 96.8 | 0.1 | 0.9 | 2.2 | 3.7 | 5.0 | 1.3 |
| 96.8 to 99.4 | 0.0 | 0.2 | 0.7 | 1.2 | 1.4 | 0.4 |

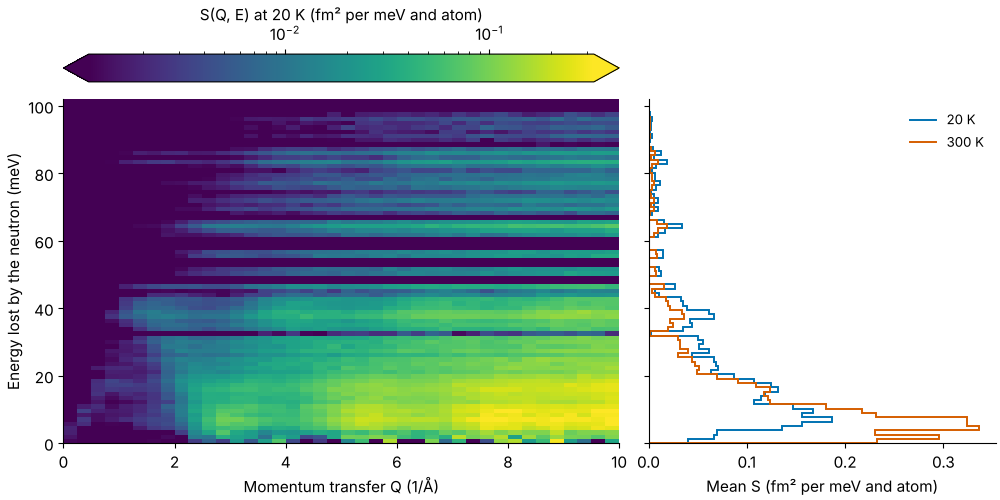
The coherent one-phonon scattering by a powder of S1 at 20 K (left, on a logarithmic scale), and its mean over Q from 2 to 10 1/Å at two temperatures (right). The speckle comes from sampling 100 vectors in each shell of Q.

These are the peaks of the mean spectrum at 20 K. A peak is a bin, 1.27 meV wide, that stands over three combined standard errors above the dip between it and any higher one. The search starts after the first bin that lies wholly above 0.1 THz, and at most the ten highest are listed.

| Energy (meV) | THz | S (fm² per meV and atom) | Standard error of S over ten batches of directions |
| --- | --- | --- | --- |
| 7.0 | 1.69 | 0.1863 | ±0.0032 |
| 9.6 | 2.31 | 0.1677 | ±0.0025 |
| 15.9 | 3.85 | 0.1322 | ±0.0019 |
| 22.3 | 5.39 | 0.0704 | ±0.0008 |
| 27.4 | 6.62 | 0.0616 | ±0.0012 |
| 29.9 | 7.24 | 0.0553 | ±0.0005 |
| 37.6 | 9.09 | 0.0664 | ±0.0007 |
| 46.5 | 11.25 | 0.0270 | ±0.0003 |
| 64.3 | 15.56 | 0.0337 | ±0.0005 |
| 83.5 | 20.18 | 0.0188 | ±0.0002 |

### Limits

As a test, six supercells were drawn from the harmonic phonons' own distribution of displacements, with zero-point motion. This is the rms force that the harmonic constants miss in them, as a share of the whole, at the first of 100, 300 and 600 K where it passes 40%. A large share need not shift an element's mean frequency much.

| T (K) | All atoms of S1 | F | V | Sr |
| --- | --- | --- | --- | --- |
| 600 | 43% | 47% | 36% | 48% |

The bars cover the sampling alone. Incoherent scattering, absorption, scattering by several phonons and the modes' widths are left out, as is which Q and E an instrument can reach. In S1 43% of the rms force at 600 K isn't harmonic, so its values at that temperature and above are rough. No separate long-range electric term is added to the phonons, so the splitting of longitudinal from transverse optical modes is missing at Γ and rough near it. The potential has no spins, and magnetic scattering is left out.

## Powder patterns and thermal motion of polymorph S1

DFT here is VASP in r²SCAN+rVV10.

The phonons here are calculated in the learned interatomic potential that was used for the structure search.

A powder pattern is how a laboratory would recognise the phase. The lines' places follow from the cell by Bragg's law, λ = 2d sin θ, and their strengths from the structure factor F = Σ f·exp(−2π² g·U·g)·exp(2πi g·r), summed over the atoms. Here g is the reciprocal vector of length 1/d, r an atom's place, U its tensor of mean square displacements, and f its scattering strength. For X-rays f starts at the atomic number and falls with sin θ/λ, and for neutrons it's a fixed length, which doesn't grow with the atomic number. Both come from standard tables for neutral, natural atoms. The wavelength is set to λ = 1.5406 Å (copper Kα₁) throughout.

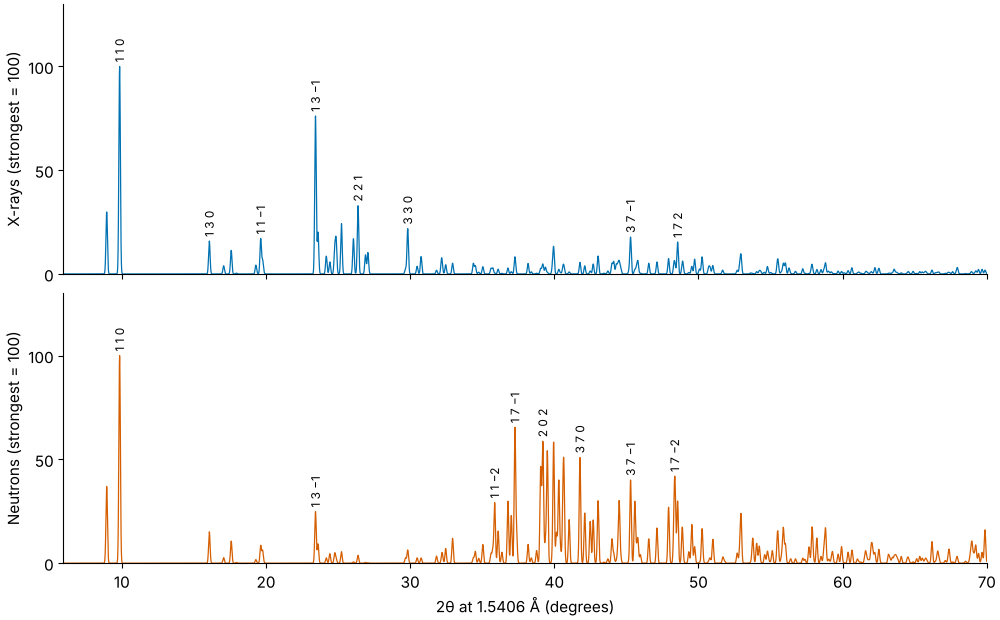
The calculated powder pattern of S1, for X-rays (top) and neutrons (bottom). Lines are given a full width of 0.12°, and some strong peaks are labelled, in the conventional cell of S1, by the reflection that adds the most at their top.

### Polymorph S1

DFT's static cell, in Cm, has a = 10.060, b = 19.520 and c = 5.164 Å, with α = 90.0°, β = 90.6° and γ = 90.0°. The thermal strain comes from the learned potential's phonons in twelve strained cells. To first order it is the elastic compliance times Σ E·γ/V, where E is a mode's energy with its zero-point part, γ its Grüneisen tensor and V the volume. At 300 K that gives 0.19%, 1.17% and 0.57% along a, b and c. The cell then has a = 10.079, b = 19.749 and c = 5.193 Å, with α = 90.0°, β = 90.8° and γ = 90.0°, which is 1.9% larger in volume. The fractional coordinates are left as DFT's.

#### Thermal motion

An atom of mass m has U = Σ E·e·e*/(m·ω²), averaged over the mesh's wave vectors and summed over the branches, where E is a mode's energy with its zero-point part and e the atom's part of its eigenvector. These come from the learned potential's harmonic phonons, on a mesh of 12×6×6. A finite mesh misses a little of the longest waves' motion. At 300 K the distinct sites have the following, in Å², with B = 8π²U for the mean.

| Element and Wyckoff letter | x | y | z | Least U | Middle | Greatest | Mean U | B |
| --- | --- | --- | --- | --- | --- | --- | --- | --- |
| F b | 0.2107 | 0.2516 | 0.9819 | 0.0114 | 0.0244 | 0.0300 | 0.0219 | 1.73 |
| F b | 0.8820 | 0.1592 | 0.8423 | 0.0100 | 0.0223 | 0.0298 | 0.0207 | 1.64 |
| F b | 0.0279 | 0.4319 | 0.2712 | 0.0140 | 0.0200 | 0.0434 | 0.0258 | 2.04 |
| F b | 0.6425 | 0.4329 | 0.8930 | 0.0114 | 0.0188 | 0.0283 | 0.0195 | 1.54 |
| F b | 0.4023 | 0.2118 | 0.6923 | 0.0122 | 0.0165 | 0.0257 | 0.0182 | 1.43 |
| F b | 0.4228 | 0.0831 | 0.7295 | 0.0127 | 0.0224 | 0.0390 | 0.0247 | 1.95 |
| F b | 0.3023 | 0.1215 | 0.2942 | 0.0113 | 0.0197 | 0.0244 | 0.0185 | 1.46 |
| F b | 0.1526 | 0.2172 | 0.5404 | 0.0107 | 0.0213 | 0.0343 | 0.0221 | 1.75 |
| F b | 0.8393 | 0.1919 | 0.3762 | 0.0119 | 0.0216 | 0.0292 | 0.0209 | 1.65 |
| F b | 0.0022 | 0.2975 | 0.2420 | 0.0131 | 0.0228 | 0.0278 | 0.0212 | 1.67 |
| F b | 0.1350 | 0.3494 | 0.6376 | 0.0108 | 0.0163 | 0.0279 | 0.0184 | 1.45 |
| F a | 0.9230 | 0.0000 | 0.8486 | 0.0134 | 0.0388 | 0.0477 | 0.0333 | 2.63 |
| F b | 0.0105 | 0.0673 | 0.4337 | 0.0120 | 0.0305 | 0.0355 | 0.0260 | 2.05 |
| F a | 0.2284 | 0.0000 | 0.5061 | 0.0126 | 0.0187 | 0.0368 | 0.0227 | 1.79 |
| V b | 0.4631 | 0.1370 | 0.4618 | 0.0098 | 0.0117 | 0.0152 | 0.0122 | 0.97 |
| V a | 0.0631 | 0.0000 | 0.6606 | 0.0102 | 0.0114 | 0.0143 | 0.0120 | 0.95 |
| V b | 0.7689 | 0.2186 | 0.6736 | 0.0088 | 0.0108 | 0.0137 | 0.0111 | 0.88 |
| Sr a | 0.3394 | 0.0000 | 0.0657 | 0.0129 | 0.0132 | 0.0154 | 0.0138 | 1.09 |
| Sr b | 0.5601 | 0.3367 | 0.1582 | 0.0109 | 0.0132 | 0.0155 | 0.0132 | 1.04 |

| T (K) | Mean U of F | Mean U of V | Mean U of Sr |
| --- | --- | --- | --- |
| 0 | 0.0048 | 0.0018 | 0.0020 |
| 100 | 0.0088 | 0.0044 | 0.0049 |
| 200 | 0.0152 | 0.0080 | 0.0091 |
| 300 | 0.0220 | 0.0117 | 0.0134 |
| 400 | 0.0289 | 0.0155 | 0.0178 |
| 600 | 0.0430 | 0.0231 | 0.0266 |
| 900 | 0.0642 | 0.0345 | 0.0398 |

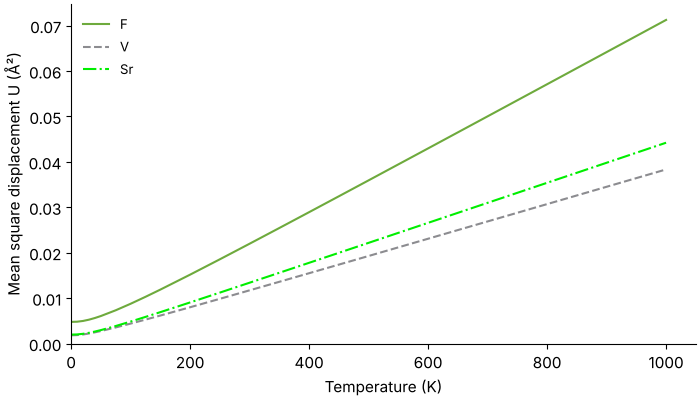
The harmonic mean square displacement along one direction in S1, averaged over directions and over each element's atoms. What remains at 0 K is zero-point motion.

#### The strongest X-ray line, worked through

For 1 1 0, d = 8.9766 Å, so 2θ = 9.85° and sin θ/λ = 0.0557 per Å. Each element's sum is over its atoms in the calculated cell of 34, and holds their phases and thermal factors.

| Element | f (electrons) | Sum, real part | Imaginary part |
| --- | --- | --- | --- |
| F | 8.77 | −0.162 | 2.286 |
| V | 22.04 | −0.300 | 0.295 |
| Sr | 36.58 | 0.430 | 1.224 |

Adding f times each sum gives |F| = 71.7 electrons. The line's strength is |F|² times the number of equivalent reflections, 4, times the Lorentz and polarisation factor (1 + cos²2θ)/(sin²θ·cos θ) = 268.6. Neutrons have the same form without the factor 1 + cos²2θ.

#### Lines

From 2θ = 3.1° to 70°, 198 distinct reflections reach 1% of the strongest for X-rays or for neutrons. These are the 150 strongest. Reflections that overlap are listed apart.

| h k l | d (Å) | 2θ (°) | Equivalents | X-ray F (electrons) | X-ray strength (strongest = 100) | Neutron F (fm) | Neutron strength (strongest = 100) |
| --- | --- | --- | --- | --- | --- | --- | --- |
| 0 2 0 | 9.8744 | 8.95 | 2 | 50.4 | 29.9 | 16.8 | 37.0 |
| 1 1 0 | 8.9766 | 9.85 | 4 | 71.7 | 100.0 | 21.5 | 100.0 |
| 1 3 0 | 5.5113 | 16.07 | 4 | 47.0 | 15.9 | 13.6 | 15.1 |
| 0 0 1 | 5.1924 | 17.06 | 2 | 35.3 | 4.0 | 8.5 | 2.7 |
| 2 0 0 | 5.0389 | 17.59 | 2 | 61.6 | 11.4 | 17.6 | 10.6 |
| 0 2 1 | 4.5957 | 19.30 | 4 | 29.3 | 4.2 | 5.4 | 1.7 |
| 1 1 −1 | 4.5182 | 19.63 | 4 | 59.4 | 16.8 | 12.3 | 8.4 |
| 2 2 0 | 4.4883 | 19.76 | 4 | 36.8 | 6.4 | 10.4 | 5.9 |
| 1 3 −1 | 3.7933 | 23.43 | 4 | 151.9 | 76.1 | 25.1 | 24.8 |
| 1 3 1 | 3.7654 | 23.61 | 4 | 78.4 | 20.0 | 15.5 | 9.2 |
| 1 5 0 | 3.6774 | 24.18 | 4 | 52.6 | 8.6 | 8.3 | 2.5 |
| 2 0 −1 | 3.6407 | 24.43 | 2 | 61.8 | 5.8 | 15.9 | 4.6 |
| 2 0 1 | 3.5919 | 24.77 | 2 | 89.6 | 11.8 | 16.3 | 4.7 |
| 0 4 1 | 3.5779 | 24.87 | 4 | 73.5 | 15.8 | 7.6 | 2.0 |
| 2 4 0 | 3.5265 | 25.23 | 4 | 92.6 | 24.2 | 12.7 | 5.5 |
| 2 2 −1 | 3.4159 | 26.06 | 4 | 80.2 | 17.0 | 4.5 | 0.6 |
| 2 2 1 | 3.3755 | 26.38 | 4 | 113.2 | 32.9 | 11.0 | 3.8 |
| 3 1 0 | 3.3117 | 26.90 | 4 | 61.0 | 9.2 | 3.5 | 0.4 |
| 0 6 0 | 3.2915 | 27.07 | 2 | 91.9 | 10.3 | 3.6 | 0.2 |
| 1 5 −1 | 3.0080 | 29.68 | 4 | 35.3 | 2.5 | 10.0 | 2.5 |
| 1 5 1 | 2.9940 | 29.82 | 4 | 57.6 | 6.6 | 8.8 | 1.9 |
| 3 3 0 | 2.9922 | 29.84 | 4 | 88.6 | 15.5 | 13.5 | 4.5 |
| 2 4 −1 | 2.9302 | 30.48 | 4 | 44.3 | 3.7 | 10.4 | 2.6 |
| 2 4 1 | 2.9046 | 30.76 | 4 | 67.1 | 8.4 | 10.3 | 2.5 |
| 3 1 −1 | 2.8091 | 31.83 | 4 | 32.3 | 1.8 | 12.4 | 3.4 |
| 0 6 1 | 2.7800 | 32.17 | 4 | 60.9 | 6.2 | 8.1 | 1.4 |
| 3 1 1 | 2.7754 | 32.23 | 4 | 38.4 | 2.5 | 14.1 | 4.3 |
| 2 6 0 | 2.7557 | 32.46 | 4 | 52.0 | 4.5 | 18.3 | 7.0 |
| 1 7 0 | 2.7168 | 32.94 | 4 | 57.0 | 5.2 | 24.2 | 12.0 |
| 3 3 −1 | 2.6061 | 34.38 | 4 | 59.0 | 5.1 | 11.8 | 2.6 |
| 0 0 2 | 2.5962 | 34.52 | 2 | 73.3 | 3.9 | 24.4 | 5.6 |
| 3 5 0 | 2.5589 | 35.04 | 4 | 49.9 | 3.5 | 22.2 | 9.0 |
| 4 0 0 | 2.5194 | 35.61 | 2 | 62.9 | 2.7 | 22.5 | 4.5 |
| 0 2 2 | 2.5108 | 35.73 | 4 | 46.0 | 2.8 | 18.7 | 6.2 |
| 1 1 −2 | 2.5020 | 35.86 | 4 | 17.2 | 0.4 | 40.6 | 28.9 |
| 1 1 2 | 2.4860 | 36.10 | 4 | 41.8 | 2.3 | 29.8 | 15.5 |
| 0 8 0 | 2.4686 | 36.36 | 2 | 21.3 | 0.3 | 24.8 | 5.3 |
| 2 6 −1 | 2.4416 | 36.78 | 4 | 38.4 | 1.9 | 38.8 | 25.2 |
| 4 2 0 | 2.4412 | 36.79 | 4 | 28.5 | 1.0 | 16.7 | 4.7 |
| 2 6 1 | 2.4267 | 37.01 | 4 | 29.5 | 1.1 | 37.2 | 22.9 |
| 1 7 −1 | 2.4108 | 37.27 | 4 | 82.3 | 8.3 | 62.7 | 64.4 |
| 1 7 1 | 2.4036 | 37.38 | 4 | 12.0 | 0.2 | 28.3 | 13.1 |
| 1 3 −2 | 2.3554 | 38.18 | 4 | 66.2 | 5.1 | 24.0 | 9.0 |
| 1 3 2 | 2.3420 | 38.41 | 4 | 30.0 | 1.0 | 12.7 | 2.5 |
| 2 0 −2 | 2.3207 | 38.77 | 2 | 24.7 | 0.3 | 28.2 | 6.1 |
| 3 5 −1 | 2.3047 | 39.05 | 4 | 48.2 | 2.6 | 54.7 | 45.0 |
| 0 4 2 | 2.2979 | 39.17 | 4 | 46.5 | 2.4 | 38.4 | 22.0 |
| 2 0 2 | 2.2953 | 39.22 | 2 | 73.1 | 2.9 | 74.7 | 41.7 |
| 3 5 1 | 2.2860 | 39.38 | 4 | 54.8 | 3.2 | 26.6 | 10.5 |
| 4 0 −1 | 2.2788 | 39.51 | 2 | 37.0 | 0.7 | 85.5 | 53.8 |
| 2 2 −2 | 2.2591 | 39.87 | 4 | 54.5 | 3.1 | 12.9 | 2.4 |
| 4 0 1 | 2.2548 | 39.95 | 2 | 153.5 | 12.3 | 89.3 | 57.6 |
| 4 4 0 | 2.2441 | 40.15 | 4 | 9.7 | 0.1 | 31.9 | 14.6 |
| 2 2 2 | 2.2357 | 40.31 | 4 | 46.2 | 2.2 | 52.7 | 39.5 |
| 0 8 1 | 2.2295 | 40.43 | 4 | 22.4 | 0.5 | 21.3 | 6.4 |
| 4 2 −1 | 2.2205 | 40.60 | 4 | 53.1 | 2.9 | 42.3 | 25.1 |
| 2 8 0 | 2.2169 | 40.67 | 4 | 55.1 | 3.1 | 52.0 | 37.9 |
| 4 2 1 | 2.1982 | 41.03 | 4 | 31.4 | 1.0 | 39.0 | 21.0 |
| 3 7 0 | 2.1604 | 41.78 | 4 | 76.9 | 5.6 | 61.8 | 51.0 |
| 1 9 0 | 2.1441 | 42.11 | 4 | 64.7 | 3.9 | 42.8 | 24.1 |
| 1 5 −2 | 2.1258 | 42.49 | 4 | 39.7 | 1.4 | 39.4 | 20.1 |
| 1 5 2 | 2.1160 | 42.70 | 4 | 72.8 | 4.8 | 40.3 | 20.8 |
| 2 4 −2 | 2.1002 | 43.03 | 4 | 98.6 | 8.6 | 48.7 | 30.1 |
| 3 1 −2 | 2.0565 | 43.99 | 4 | 75.9 | 4.9 | 30.8 | 11.5 |
| 4 4 1 | 2.0510 | 44.12 | 4 | 83.2 | 5.8 | 19.5 | 4.6 |
| 2 8 −1 | 2.0432 | 44.30 | 4 | 72.7 | 4.4 | 9.1 | 1.0 |
| 0 6 2 | 2.0384 | 44.41 | 4 | 69.8 | 4.0 | 21.6 | 5.6 |
| 2 8 1 | 2.0345 | 44.50 | 4 | 80.0 | 5.3 | 48.9 | 28.5 |
| 3 1 2 | 2.0301 | 44.60 | 4 | 58.8 | 2.8 | 15.9 | 3.0 |
| 3 7 −1 | 2.0008 | 45.29 | 4 | 119.6 | 11.3 | 45.4 | 23.8 |
| 4 6 0 | 2.0006 | 45.29 | 4 | 89.5 | 6.3 | 37.4 | 16.2 |
| 3 7 1 | 1.9885 | 45.58 | 4 | 50.7 | 2.0 | 50.6 | 29.4 |
| 1 9 −1 | 1.9838 | 45.70 | 4 | 62.7 | 3.0 | 22.7 | 5.9 |
| 1 9 1 | 1.9798 | 45.80 | 4 | 88.2 | 6.0 | 31.5 | 11.3 |
| 3 3 −2 | 1.9727 | 45.97 | 4 | 21.9 | 0.4 | 19.0 | 4.1 |
| 3 3 2 | 1.9494 | 46.55 | 4 | 83.4 | 5.2 | 32.5 | 11.7 |
| 5 3 0 | 1.9272 | 47.12 | 4 | 89.4 | 5.8 | 39.6 | 17.0 |
| 2 6 −2 | 1.8966 | 47.92 | 4 | 103.3 | 7.4 | 50.6 | 26.9 |
| 2 6 2 | 1.8827 | 48.30 | 4 | 81.4 | 4.5 | 40.5 | 17.0 |
| 1 7 −2 | 1.8804 | 48.37 | 4 | 66.5 | 3.0 | 51.8 | 27.8 |
| 5 1 −1 | 1.8790 | 48.40 | 4 | 30.9 | 0.6 | 27.0 | 7.5 |
| 4 6 −1 | 1.8736 | 48.55 | 4 | 56.4 | 2.1 | 23.8 | 5.8 |
| 1 7 2 | 1.8736 | 48.55 | 4 | 140.0 | 13.2 | 48.3 | 24.0 |
| 5 1 1 | 1.8621 | 48.87 | 4 | 73.6 | 3.6 | 39.8 | 16.1 |
| 4 6 1 | 1.8602 | 48.93 | 4 | 73.2 | 3.6 | 14.6 | 2.2 |
| 0 10 1 | 1.8459 | 49.33 | 4 | 32.5 | 0.7 | 23.5 | 5.5 |
| 2 10 0 | 1.8387 | 49.53 | 4 | 75.1 | 3.6 | 42.9 | 18.3 |
| 3 5 −2 | 1.8319 | 49.73 | 4 | 105.6 | 7.1 | 28.3 | 7.9 |
| 5 3 −1 | 1.8145 | 50.24 | 4 | 108.3 | 7.3 | 37.9 | 13.9 |
| 3 5 2 | 1.8132 | 50.28 | 4 | 43.4 | 1.2 | 18.8 | 3.4 |
| 5 3 1 | 1.7992 | 50.70 | 4 | 71.0 | 3.1 | 8.7 | 0.7 |
| 4 0 2 | 1.7960 | 50.80 | 2 | 99.2 | 3.0 | 21.6 | 2.2 |
| 4 2 −2 | 1.7902 | 50.97 | 4 | 61.2 | 2.3 | 19.5 | 3.6 |
| 0 8 2 | 1.7890 | 51.01 | 4 | 58.6 | 2.1 | 30.0 | 8.5 |
| 4 2 2 | 1.7670 | 51.69 | 4 | 7.6 | 0.0 | 17.5 | 2.8 |
| 2 10 −1 | 1.7359 | 52.69 | 4 | 10.3 | 0.1 | 21.1 | 4.0 |
| 2 10 1 | 1.7306 | 52.86 | 4 | 83.5 | 3.9 | 24.3 | 5.3 |
| 3 9 1 | 1.7279 | 52.95 | 4 | 124.8 | 8.6 | 50.3 | 22.5 |
| 0 2 3 | 1.7048 | 53.72 | 4 | 17.9 | 0.2 | 19.1 | 3.2 |
| 1 1 −3 | 1.7033 | 53.78 | 4 | 9.5 | 0.0 | 33.6 | 9.8 |
| 1 1 3 | 1.6957 | 54.04 | 4 | 46.0 | 1.1 | 33.2 | 9.5 |
| 5 5 1 | 1.6905 | 54.22 | 4 | 51.0 | 1.4 | 29.1 | 7.3 |
| 6 0 0 | 1.6796 | 54.60 | 2 | 17.3 | 0.1 | 31.0 | 4.1 |
| 4 8 −1 | 1.6744 | 54.78 | 4 | 58.4 | 1.7 | 22.9 | 4.4 |
| 4 8 1 | 1.6648 | 55.12 | 4 | 13.4 | 0.1 | 26.7 | 5.9 |
| 1 3 −3 | 1.6548 | 55.49 | 4 | 81.6 | 3.3 | 32.1 | 8.5 |
| 3 7 2 | 1.6536 | 55.53 | 4 | 82.8 | 3.4 | 26.6 | 5.8 |
| 0 12 0 | 1.6457 | 55.82 | 2 | 58.0 | 0.8 | 31.2 | 4.0 |
| 2 0 −3 | 1.6437 | 55.89 | 2 | 139.6 | 4.8 | 61.7 | 15.6 |
| 5 7 0 | 1.6400 | 56.03 | 4 | 103.5 | 5.2 | 33.5 | 9.1 |
| 0 4 3 | 1.6333 | 56.28 | 4 | 77.2 | 2.9 | 4.5 | 0.2 |
| 2 2 3 | 1.6084 | 57.23 | 4 | 73.3 | 2.5 | 17.4 | 2.4 |
| 5 1 −2 | 1.5973 | 57.66 | 4 | 23.7 | 0.3 | 31.7 | 7.8 |
| 6 0 1 | 1.5918 | 57.88 | 2 | 114.2 | 3.0 | 62.8 | 15.2 |
| 6 2 −1 | 1.5837 | 58.21 | 4 | 49.7 | 1.1 | 39.2 | 11.8 |
| 4 6 2 | 1.5765 | 58.50 | 4 | 67.9 | 2.0 | 19.7 | 2.9 |
| 6 2 1 | 1.5715 | 58.70 | 4 | 62.9 | 1.7 | 27.5 | 5.7 |
| 5 7 −1 | 1.5688 | 58.81 | 4 | 67.8 | 2.0 | 23.7 | 4.3 |
| 0 12 1 | 1.5688 | 58.81 | 4 | 82.0 | 2.9 | 37.5 | 10.6 |
| 5 3 −2 | 1.5571 | 59.30 | 4 | 14.7 | 0.1 | 25.7 | 4.9 |
| 2 4 3 | 1.5480 | 59.69 | 4 | 57.1 | 1.4 | 24.2 | 4.3 |
| 3 1 −3 | 1.5424 | 59.92 | 4 | 52.7 | 1.2 | 32.9 | 7.9 |
| 0 6 3 | 1.5319 | 60.38 | 4 | 62.6 | 1.6 | 27.0 | 5.3 |
| 6 4 −1 | 1.5259 | 60.64 | 4 | 82.5 | 2.8 | 14.7 | 1.6 |
| 3 1 3 | 1.5256 | 60.65 | 4 | 22.2 | 0.2 | 25.7 | 4.8 |
| 3 9 −2 | 1.5049 | 61.58 | 4 | 14.5 | 0.1 | 20.2 | 2.9 |
| 2 10 −2 | 1.5040 | 61.62 | 4 | 51.4 | 1.0 | 20.2 | 2.9 |
| 2 12 1 | 1.4962 | 61.97 | 4 | 26.2 | 0.3 | 27.6 | 5.3 |
| 3 9 2 | 1.4944 | 62.05 | 4 | 26.9 | 0.3 | 31.4 | 6.9 |
| 3 3 3 | 1.4904 | 62.24 | 4 | 88.6 | 3.0 | 25.8 | 4.6 |
| 5 9 0 | 1.4844 | 62.52 | 4 | 76.0 | 2.2 | 26.4 | 4.8 |
| 2 6 −3 | 1.4706 | 63.18 | 4 | 28.2 | 0.3 | 24.4 | 4.0 |
| 4 8 −2 | 1.4651 | 63.44 | 4 | 37.3 | 0.5 | 20.1 | 2.7 |
| 1 11 2 | 1.4594 | 63.71 | 4 | 45.1 | 0.7 | 19.8 | 2.6 |
| 4 8 2 | 1.4523 | 64.07 | 4 | 38.0 | 0.5 | 22.0 | 3.2 |
| 3 5 3 | 1.4269 | 65.35 | 4 | 57.4 | 1.1 | 22.5 | 3.3 |
| 0 14 0 | 1.4106 | 66.20 | 2 | 105.0 | 1.9 | 57.2 | 10.4 |
| 4 2 3 | 1.4033 | 66.59 | 4 | 35.9 | 0.4 | 28.1 | 5.0 |
| 7 1 −1 | 1.3887 | 67.38 | 4 | 19.2 | 0.1 | 21.3 | 2.8 |
| 6 8 0 | 1.3887 | 67.38 | 4 | 23.2 | 0.2 | 22.0 | 3.0 |
| 4 4 −3 | 1.3786 | 67.94 | 4 | 75.0 | 1.8 | 20.5 | 2.6 |
| 0 14 1 | 1.3613 | 68.92 | 4 | 52.3 | 0.8 | 27.4 | 4.5 |
| 2 8 3 | 1.3603 | 68.98 | 4 | 36.1 | 0.4 | 34.5 | 7.1 |
| 2 14 0 | 1.3584 | 69.09 | 4 | 22.9 | 0.2 | 25.4 | 3.9 |
| 3 7 −3 | 1.3565 | 69.20 | 4 | 42.0 | 0.5 | 27.0 | 4.4 |
| 3 11 −2 | 1.3557 | 69.25 | 4 | 60.7 | 1.1 | 30.3 | 5.5 |
| 7 5 0 | 1.3526 | 69.43 | 4 | 69.5 | 1.5 | 26.7 | 4.3 |
| 1 9 −3 | 1.3486 | 69.66 | 4 | 62.9 | 1.2 | 25.8 | 3.9 |
| 6 8 −1 | 1.3453 | 69.86 | 4 | 15.0 | 0.1 | 31.7 | 5.9 |
| 3 7 3 | 1.3451 | 69.87 | 4 | 61.9 | 1.2 | 39.4 | 9.1 |

### Limits

As a test, six supercells were drawn from the harmonic phonons' own distribution of displacements, with zero-point motion. This is the rms force that the harmonic constants miss in them, as a share of the whole, at the first of 100, 300 and 600 K where it passes 40%. A large share need not shift an element's mean frequency much.

| T (K) | All atoms of S1 | F | V | Sr |
| --- | --- | --- | --- | --- |
| 600 | 43% | 47% | 36% | 48% |

Texture, absorption, anomalous scattering and diffuse scattering are left out. The neutron pattern is the nuclei's alone, with no magnetic lines. In S1 43% of the rms force at 600 K isn't harmonic, so its values at that temperature and above are rough. No separate long-range electric term is added to the phonons, so the splitting of longitudinal from transverse optical modes is missing at Γ and rough near it.

## Local structure and the atoms' vibrations of polymorph S1

The phonons here are calculated in the learned interatomic potential that was used for the structure search.

Total scattering and X-ray absorption fine structure see distances between atoms, blurred by vibration. Neighbours tend to move together, so the blur is less than their separate motions would give. For two atoms joined by the unit vector d, the mean square relative displacement is σ² = d·U₁·d + d·U₂·d − 2⟨(d·u₁)(d·u₂)⟩, where U is an atom's own mean square displacement and the last term is summed over all the phonons with their phases.

### Polymorph S1

The phonons are the learned potential's, from a supercell of 340 atoms and a mesh of 12×6×6 wave vectors. Distances are those of its static structure, with no thermal expansion.

#### Near contacts

Each row is a set of contacts that symmetry makes equal, in the first shell of its two elements. Two elements are listed if their shortest distance is within 1.25 times the larger of their nearest-neighbour distances. A shell ends at the widest gap in their distances that begins within 1.35 times the shortest. σ² is in Å². The last column is the share of the two atoms' separate motion at 300 K that their moving together removes.

| Pair | Length (Å) | In the primitive cell | σ² at 20 K | σ² at 100 K | σ² at 200 K | σ² at 300 K | σ² at 450 K | σ² at 600 K | Correlation |
| --- | --- | --- | --- | --- | --- | --- | --- | --- | --- |
| V–F | 1.711 | 1 | 0.0016 | 0.0016 | 0.0016 | 0.0017 | 0.0020 | 0.0023 | 93% |
| V–F | 1.742 | 2 | 0.0018 | 0.0018 | 0.0019 | 0.0020 | 0.0024 | 0.0028 | 92% |
| V–F | 1.762 | 2 | 0.0019 | 0.0019 | 0.0019 | 0.0021 | 0.0025 | 0.0030 | 91% |
| V–F | 1.782 | 2 | 0.0020 | 0.0020 | 0.0020 | 0.0022 | 0.0027 | 0.0033 | 90% |
| V–F | 1.784 | 2 | 0.0019 | 0.0020 | 0.0020 | 0.0022 | 0.0027 | 0.0032 | 92% |
| V–F | 1.788 | 2 | 0.0019 | 0.0019 | 0.0019 | 0.0021 | 0.0025 | 0.0030 | 93% |
| V–F | 1.831 | 2 | 0.0021 | 0.0021 | 0.0022 | 0.0024 | 0.0029 | 0.0035 | 90% |
| V–F | 1.837 | 2 | 0.0021 | 0.0021 | 0.0022 | 0.0024 | 0.0029 | 0.0035 | 89% |
| V–F | 1.841 | 2 | 0.0021 | 0.0022 | 0.0023 | 0.0026 | 0.0032 | 0.0039 | 88% |
| V–F | 1.841 | 1 | 0.0023 | 0.0023 | 0.0025 | 0.0028 | 0.0036 | 0.0044 | 89% |
| V–F | 1.847 | 2 | 0.0022 | 0.0023 | 0.0024 | 0.0028 | 0.0034 | 0.0043 | 87% |
| V–F | 1.896 | 2 | 0.0024 | 0.0025 | 0.0027 | 0.0031 | 0.0040 | 0.0050 | 87% |
| V–F | 1.904 | 2 | 0.0025 | 0.0025 | 0.0028 | 0.0033 | 0.0042 | 0.0053 | 87% |
| V–F | 1.935 | 2 | 0.0026 | 0.0027 | 0.0030 | 0.0035 | 0.0045 | 0.0056 | 86% |
| V–F | 1.965 | 2 | 0.0028 | 0.0029 | 0.0033 | 0.0041 | 0.0054 | 0.0068 | 81% |
| V–F | 1.976 | 2 | 0.0028 | 0.0029 | 0.0034 | 0.0042 | 0.0056 | 0.0071 | 86% |
| Sr–F | 2.385 | 2 | 0.0032 | 0.0037 | 0.0050 | 0.0066 | 0.0093 | 0.0121 | 74% |
| Sr–F | 2.395 | 2 | 0.0034 | 0.0038 | 0.0051 | 0.0067 | 0.0094 | 0.0122 | 71% |
| Sr–F | 2.400 | 2 | 0.0034 | 0.0040 | 0.0055 | 0.0073 | 0.0104 | 0.0135 | 77% |
| Sr–F | 2.475 | 2 | 0.0039 | 0.0047 | 0.0067 | 0.0091 | 0.0130 | 0.0170 | 65% |
| Sr–F | 2.489 | 2 | 0.0040 | 0.0049 | 0.0072 | 0.0098 | 0.0141 | 0.0185 | 69% |
| Sr–F | 2.532 | 2 | 0.0040 | 0.0054 | 0.0085 | 0.0119 | 0.0172 | 0.0226 | 56% |
| Sr–F | 2.536 | 2 | 0.0049 | 0.0060 | 0.0091 | 0.0126 | 0.0182 | 0.0239 | 62% |
| Sr–F | 2.539 | 2 | 0.0049 | 0.0059 | 0.0088 | 0.0122 | 0.0176 | 0.0232 | 63% |
| Sr–F | 2.571 | 1 | 0.0050 | 0.0069 | 0.0109 | 0.0155 | 0.0225 | 0.0297 | 50% |
| Sr–F | 2.581 | 2 | 0.0047 | 0.0065 | 0.0103 | 0.0146 | 0.0212 | 0.0279 | 52% |
| Sr–F | 2.638 | 2 | 0.0047 | 0.0071 | 0.0117 | 0.0166 | 0.0243 | 0.0321 | 33% |
| Sr–F | 2.676 | 2 | 0.0063 | 0.0092 | 0.0152 | 0.0218 | 0.0320 | 0.0423 | 35% |
| Sr–F | 2.822 | 2 | 0.0058 | 0.0106 | 0.0187 | 0.0272 | 0.0401 | 0.0532 | 14% |
| Sr–F | 3.106 | 1 | 0.0088 | 0.0163 | 0.0293 | 0.0430 | 0.0637 | 0.0846 | 15% |

Where a shell is narrow, a measurement sees its thermal σ² and the static variance of its lengths added together. By kind, and split at any gap of over 0.2 Å, these are:

| Pair | Contacts in the primitive cell | Mean length (Å) | Static variance (Å²) | Thermal σ² at 20 K (Å²) | At 300 K | Range of lengths (Å) | Range of σ² at 300 K |
| --- | --- | --- | --- | --- | --- | --- | --- |
| V–F | 30 | 1.844 | 0.0056 | 0.0022 | 0.0027 | 1.711 to 1.976 | 0.0017 to 0.0042 |
| Sr–F from 2.38 Å | 25 | 2.540 | 0.0145 | 0.0045 | 0.0131 | 2.385 to 2.822 | 0.0066 to 0.0272 |
| Sr–F from 3.11 Å | 1 | 3.106 | 0.0000 | 0.0088 | 0.0430 | 3.106 to 3.106 | 0.0430 to 0.0430 |

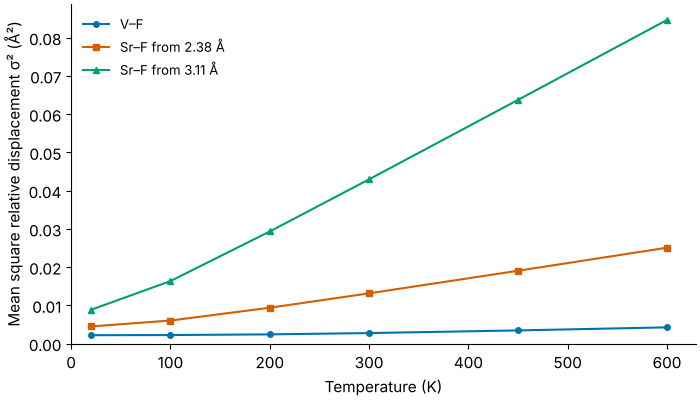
The mean σ² of each kind of near contact in S1. A stiff bond has a small value that rises slowly.

#### Pair distribution

Every pair within 13.5 Å adds a Gaussian of variance σ² at its distance. With ρᵢⱼ(r) the pairs of two elements per Å and per atom, each counted from both of its atoms, ρ the atoms per Å³ and w an element's weight, G(r) = Σ wᵢ·wⱼ·ρᵢⱼ(r)/(⟨w⟩²·r) − 4πr·ρ. Here ρ = 1/14.991. For X-rays w is taken as the atomic number, and for neutrons it is the natural element's scattering length in pymatgen's table. That length is negative for V, whose pairs with the other elements give negative peaks. At 300 K, in 1/Å²:

| r (Å) | X-rays | neutrons |
| --- | --- | --- |
| 1.20 | −1.01 | −1.01 |
| 1.30 | −1.09 | −1.09 |
| 1.40 | −1.17 | −1.17 |
| 1.50 | −1.26 | −1.26 |
| 1.60 | −1.32 | −1.34 |
| 1.70 | 0.10 | −1.55 |
| 1.80 | 3.23 | −1.89 |
| 1.90 | 1.52 | −1.84 |
| 2.00 | −0.49 | −1.77 |
| 2.10 | −1.64 | −1.76 |
| 2.20 | −1.71 | −1.71 |
| 2.30 | −0.82 | −0.72 |
| 2.40 | 1.12 | 2.11 |
| 2.50 | 2.34 | 5.46 |
| 2.60 | 2.13 | 6.53 |
| 2.70 | 0.68 | 4.20 |
| 2.80 | −0.70 | 1.41 |
| 2.90 | −1.43 | −0.05 |
| 3.00 | −1.75 | −0.58 |
| 3.10 | −1.89 | −0.74 |
| 3.20 | −1.95 | −0.83 |
| 3.30 | −1.84 | −0.97 |
| 3.40 | −1.36 | −1.06 |
| 3.50 | −0.27 | −0.62 |
| 3.60 | 0.64 | −0.76 |
| 3.70 | −0.05 | −0.55 |
| 3.80 | −0.54 | −0.35 |
| 3.90 | −0.02 | −0.97 |
| 4.00 | 1.74 | −1.17 |
| 4.10 | 2.83 | −1.05 |
| 4.20 | 2.40 | −0.79 |
| 4.30 | 2.02 | −0.52 |
| 4.40 | 1.28 | −0.36 |
| 4.50 | 0.37 | −0.24 |
| 4.60 | −0.09 | −0.05 |
| 4.70 | −0.25 | 0.35 |
| 4.80 | −0.28 | 0.93 |
| 4.90 | −0.09 | 1.60 |
| 5.00 | 0.37 | 2.16 |
| 5.10 | 0.81 | 2.18 |
| 5.20 | 0.77 | 1.52 |
| 5.30 | 0.37 | 0.53 |
| 5.40 | −0.17 | −0.27 |
| 5.50 | −0.88 | −0.55 |
| 5.60 | −1.24 | −0.46 |
| 5.70 | −1.13 | −0.26 |
| 5.80 | −0.80 | −0.17 |
| 5.90 | −0.64 | −0.28 |
| 6.00 | −0.75 | −0.61 |
| 6.10 | −0.73 | −0.98 |
| 6.20 | −0.34 | −1.22 |
| 6.30 | 0.08 | −1.24 |
| 6.40 | 0.03 | −1.05 |
| 6.50 | −0.35 | −0.71 |
| 6.60 | −0.56 | −0.35 |
| 6.70 | −0.45 | −0.08 |
| 6.80 | −0.28 | 0.08 |
| 6.90 | −0.17 | 0.17 |
| 7.00 | −0.15 | 0.28 |
| 7.10 | −0.17 | 0.35 |
| 7.20 | −0.16 | 0.33 |
| 7.30 | −0.25 | 0.31 |
| 7.40 | −0.48 | 0.38 |
| 7.50 | −0.59 | 0.51 |
| 7.60 | −0.41 | 0.57 |
| 7.70 | 0.07 | 0.49 |
| 7.80 | 0.66 | 0.32 |
| 7.90 | 0.89 | 0.14 |
| 8.00 | 0.54 | −0.01 |

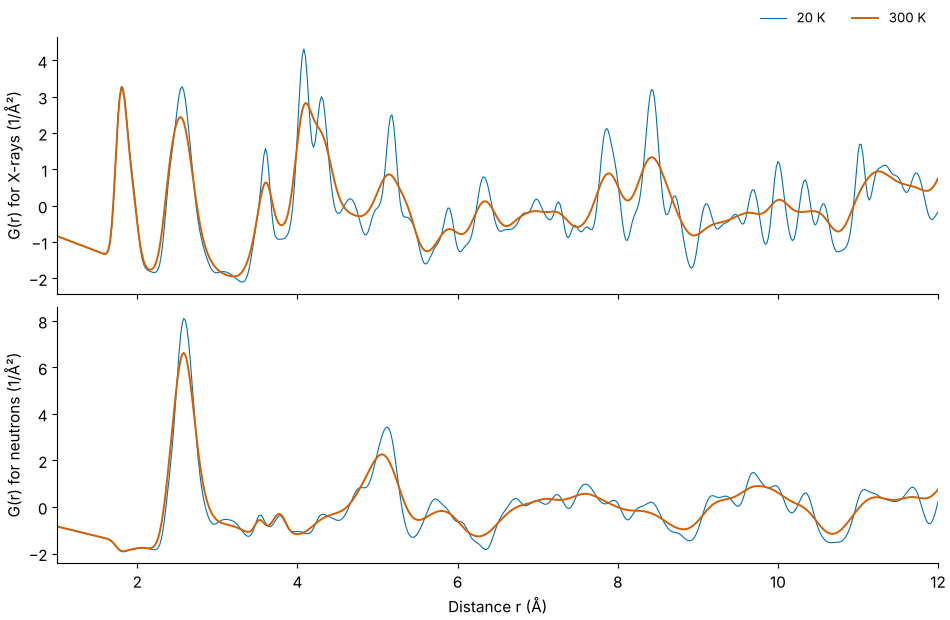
The reduced pair distribution function of S1 at 20 and 300 K, weighted for X-rays and for neutrons. The peaks' widths come from harmonic vibration alone, with no instrument's blur.

#### Kinetic energies and isotopes

An atom's kinetic energy K is half of its share of every mode's energy, and its mean force constant is its mass times its mean square angular frequency. K exceeds the classical 3kT/2 by an amount that, when hot, goes as the force constant over the mass, so among one element's sites the stiffest draws the heavy isotopes most. Modes too soft to count elsewhere are given their classical energy here. For a nominal isotope one unit heavier than the element's mean mass m, whether or not it has one, ln β = (K/kT − 3/2)/(m + 1), to first order in the mass. For the first site below at 300 K that is (48.132/25.852 − 1.5)/(19.00 + 1) = 18.09×10⁻³. Between two phases at equilibrium the difference of their 1000 ln β is the vibrational part of the fractionation, per thousand. In the heaviest elements the nucleus's size matters more.

| Element | Atoms | Nearest neighbour (Å) | K at 20 K (meV) | K at 300 K | K at 600 K | Force constant (N/m) | 1000 ln β at 300 K | At 600 K |
| --- | --- | --- | --- | --- | --- | --- | --- | --- |
| F | 2 | 1.782 | 29.144 | 48.132 | 82.616 | 157 | 18.09 | 4.89 |
| F | 2 | 1.837 | 27.868 | 47.225 | 82.084 | 140 | 16.34 | 4.38 |
| F | 2 | 1.788 | 29.476 | 48.438 | 82.805 | 163 | 18.68 | 5.08 |
| F | 2 | 1.935 | 27.486 | 46.237 | 81.464 | 120 | 14.43 | 3.78 |
| F | 2 | 1.904 | 31.491 | 48.536 | 82.743 | 160 | 18.87 | 5.02 |
| F | 2 | 1.784 | 27.960 | 47.605 | 82.330 | 148 | 17.07 | 4.62 |
| F | 2 | 1.847 | 28.292 | 47.106 | 81.987 | 137 | 16.11 | 4.29 |
| F | 2 | 1.841 | 28.692 | 47.594 | 82.277 | 146 | 17.05 | 4.57 |
| F | 2 | 1.762 | 29.300 | 48.362 | 82.775 | 163 | 18.54 | 5.05 |
| F | 2 | 1.742 | 30.084 | 48.972 | 83.147 | 175 | 19.72 | 5.41 |
| F | 2 | 1.896 | 30.766 | 48.153 | 82.537 | 153 | 18.13 | 4.82 |
| F | 1 | 1.711 | 28.281 | 49.214 | 83.405 | 184 | 20.19 | 5.66 |
| F | 2 | 1.831 | 27.327 | 47.199 | 82.081 | 140 | 16.29 | 4.38 |
| F | 1 | 1.841 | 28.020 | 47.004 | 81.923 | 134 | 15.91 | 4.22 |
| V | 2 | 1.742 | 34.794 | 51.600 | 84.584 | 588 | 9.55 | 2.62 |
| V | 1 | 1.711 | 35.268 | 51.886 | 84.742 | 602 | 9.76 | 2.68 |
| V | 2 | 1.762 | 35.333 | 51.621 | 84.558 | 585 | 9.56 | 2.61 |
| Sr | 1 | 2.532 | 11.579 | 40.183 | 78.270 | 100 | 0.61 | 0.16 |
| Sr | 2 | 2.385 | 12.526 | 40.456 | 78.410 | 119 | 0.73 | 0.19 |

### Limits

As a test, six supercells were drawn from the harmonic phonons' own distribution of displacements, with zero-point motion. This is the rms force that the harmonic constants miss in them, as a share of the whole, at the first of 100, 300 and 600 K where it passes 40%. A large share need not shift an element's mean frequency much.

| T (K) | All atoms of S1 | F | V | Sr |
| --- | --- | --- | --- | --- |
| 600 | 43% | 47% | 36% | 48% |

The motion is harmonic, so the peaks are symmetric. These values have no error bar of their own. The potential has no spins, so magnetic order, its heat capacity and its coupling to the lattice are left out. In S1 43% of the rms force at 600 K isn't harmonic, so its values at that temperature and above are rough. No separate long-range electric term is added to the phonons, so the splitting of longitudinal from transverse optical modes is missing at Γ and rough near it.
